# Simulated properties of Ba12Mg7Be2As6Cl24, polymorph F2

The nominal charges in Ba12Mg7Be2As6Cl24 are Ba +2, Mg +2, Be +2, As -3 and Cl -1. A structure search gave the polymorphs and their orderings their names. “The learned potential” is the interatomic potential of that search. Our DFT code, like VASP, is a plane-wave DFT code. These logs supplement a report on the compound, whose other calculations supply the inputs that aren't derived here.

F2-1, one ordering of polymorph F2, as relaxed in r²SCAN+rVV10 with no U, in fractional coordinates:
P1; a 7.198, b 11.781, c 17.414, α 82.5, β 84.7, γ 89.1
Ba 0.637 0.179 0.918
Ba 0.572 0.928 0.183
Ba 0.655 0.829 0.778
Ba 0.064 0.061 0.379
Ba 0.607 0.560 0.047
Ba 0.093 0.246 0.111
Ba 0.544 0.309 0.312
Ba 0.196 0.122 0.722
Ba 0.117 0.863 0.985
Ba 0.156 0.490 0.850
Ba 0.048 0.604 0.256
Ba 0.738 0.365 0.638
Mg 0.282 0.894 0.559
Mg 0.134 0.737 0.447
Mg 0.773 0.674 0.576
Mg 0.647 0.866 0.444
Mg 0.748 0.064 0.551
Mg 0.609 0.554 0.438
Mg 0.242 0.525 0.559
Be 0.114 0.366 0.470
Be 0.320 0.195 0.509
As 0.929 0.870 0.535
As 0.444 0.705 0.517
As 0.434 0.367 0.501
As 0.477 0.057 0.460
As 0.953 0.543 0.473
As 0.024 0.204 0.548
Cl 0.797 0.837 0.321
Cl 0.633 0.602 0.706
Cl 0.840 0.740 0.119
Cl 0.871 0.372 0.979
Cl 0.885 0.683 0.905
Cl 0.335 0.741 0.121
Cl 0.272 0.868 0.698
Cl 0.254 0.824 0.319
Cl 0.833 0.429 0.176
Cl 0.816 0.129 0.245
Cl 0.379 0.369 0.980
Cl 0.399 0.995 0.862
Cl 0.907 0.991 0.848
Cl 0.326 0.435 0.174
Cl 0.636 0.085 0.683
Cl 0.335 0.129 0.237
Cl 0.093 0.340 0.351
Cl 0.087 0.543 0.680
Cl 0.351 0.052 0.050
Cl 0.387 0.683 0.907
Cl 0.926 0.294 0.791
Cl 0.855 0.053 0.050
Cl 0.425 0.312 0.778
Cl 0.578 0.576 0.303
Ba has 7 to 9 As/Cl at 3.03–3.76 Å; Mg has 4 As/Cl at 2.33–2.74 Å; Be has 3 or 4 As/Cl at 2.15–2.42 Å.
By those neighbours, the Ba polyhedra share corners, edges and faces with one another and form a three-dimensional network; the Mg polyhedra share corners and edges with one another and form chains; the Be polyhedra share edges with one another and form isolated groups. All the bonds between cations and anions together form a three-dimensional network.

A calculation below may use another cell or other axes, or relax the structure again.

## Charges and bonding of Ba12Mg7Be2As6Cl24 in polymorph F2

Values are for ordering F2-1 (P1) alone. It stands for 100% of this polymorph's weight at 300 K, which includes any orderings that have no DFT of their own.

Bader's analysis divides space at the surfaces across which the electron density has no gradient, so that each nucleus has a basin. The basins were found in the density of all electrons, rebuilt from the projector-augmented waves, with the weights of Yu and Trinkle in critic2. The smooth valence density was then added up in them, since a grid can't resolve the cusps at the nuclei.

The cell has 51 atoms, and these vectors in Å, which fix the axes x, y and z and all fractional coordinates: a₁ = (7.1978, -0.0023, 0.0006); a₂ = (0.1900, 11.7790, -0.0030); a₃ = (1.6006, 2.2458, 17.1938). The density is that of r²SCAN+rVV10 in VASP at 600 eV, on a 3×2×1 mesh of k-points, and is tabulated on a grid of 120×200×300 points.

```
       N       E                     dE             d eps       ncg     rms          rms(c)
DAV:   1    -0.702657681510E+03   -0.70266E+03   -0.13019E+01  2224   0.107E+01    0.401E+00
DAV:   2    -0.702687837179E+03   -0.30156E-01   -0.96167E-01  3080   0.392E+00    0.294E+00
DAV:   3    -0.702654646934E+03    0.33190E-01   -0.17512E-01  2728   0.116E+00    0.563E-01
DAV:   4    -0.702657304202E+03   -0.26573E-02   -0.46243E-02  2720   0.686E-01    0.332E-01
DAV:   5    -0.702657150071E+03    0.15413E-03   -0.45129E-03  3312   0.264E-01    0.239E-01
DAV:   6    -0.702656772744E+03    0.37733E-03   -0.12324E-03  2616   0.972E-02    0.950E-02
DAV:   7    -0.702656749050E+03    0.23695E-04   -0.57553E-04  2768   0.681E-02    0.475E-02
DAV:   8    -0.702656734633E+03    0.14417E-04   -0.14791E-04  2592   0.370E-02
   1 F= -.70265673E+03 E0= -.70265673E+03  d E =-.522423E-20
```

This is critic2's table, with the atoms in order of atomic number. Volumes are in bohr³, each of 0.14818 Å³. The last column has the valence electrons in each basin, and the columns cp, ncp and mult, which label the sites, aren't used. Nor are Pop and Lap, the sums of the whole density and its Laplacian, which the cusps spoil.

```
* Integrated atomic properties
# Integrable properties 1 to 4
# Id   cp   ncp   Name  Z   mult     Volume            Pop             Lap          electrons
  1    1    1      Be   4   --   1.96464993E+01  2.42699705E+00 -5.50278986E-01  4.31843930E-01
  2    2    2      Be   4   --   2.28442700E+01  2.46867658E+00 -9.01342082E-04  4.74973392E-01
  3    3    3      Mg   12  --   4.87117612E+01  1.04537105E+01 -1.04216779E-01  4.26070931E-01
  4    4    4      Mg   12  --   4.63620813E+01  1.03977529E+01  8.64992144E-02  4.29932607E-01
  5    5    5      Mg   12  --   4.73235333E+01  1.04023194E+01  1.72277111E-01  4.22739613E-01
  6    6    6      Mg   12  --   4.49679094E+01  1.03550325E+01 -3.77770750E-02  4.15640570E-01
  7    7    7      Mg   12  --   4.93521270E+01  1.03601206E+01  1.24813687E-01  4.44916326E-01
  8    8    8      Mg   12  --   4.59646690E+01  1.03648653E+01 -9.60023473E-01  4.25113090E-01
  9    9    9      Mg   12  --   4.54709408E+01  1.04966311E+01 -4.09909619E-01  4.21760382E-01
  10   10   10     Cl   17  --   2.18134902E+02  1.75469922E+01 -9.02671095E-02  7.86323594E+00
  11   11   11     Cl   17  --   2.46422545E+02  1.78599758E+01  9.87332399E-02  7.85384661E+00
  12   12   12     Cl   17  --   2.33497931E+02  1.78261167E+01  3.41813209E-02  7.81030577E+00
  13   13   13     Cl   17  --   2.33964654E+02  1.74146748E+01  2.07918138E-01  7.80864299E+00
  14   14   14     Cl   17  --   2.50295989E+02  1.75373316E+01 -2.01354758E-02  7.81805988E+00
  15   15   15     Cl   17  --   2.34328578E+02  1.79774711E+01 -1.82356708E-01  7.81218269E+00
  16   16   16     Cl   17  --   2.51144056E+02  1.74764956E+01 -1.06311972E-01  7.85309559E+00
  17   17   17     Cl   17  --   2.24674381E+02  1.76067588E+01  1.08650696E-01  7.86075124E+00
  18   18   18     Cl   17  --   2.12532035E+02  1.81642810E+01  3.16727295E-01  7.80303346E+00
  19   19   19     Cl   17  --   2.21248207E+02  1.77603672E+01  2.51550877E-01  7.81176411E+00
  20   20   20     Cl   17  --   2.34399363E+02  1.77320354E+01  1.37465862E-01  7.80871427E+00
  21   21   21     Cl   17  --   2.11713882E+02  1.78331228E+01  1.44511827E-01  7.79883712E+00
  22   22   22     Cl   17  --   2.21457086E+02  1.78742011E+01  2.85216229E-01  7.80676523E+00
  23   23   23     Cl   17  --   2.13122673E+02  1.90140916E+01 -3.99279126E-01  7.80235359E+00
  24   24   24     Cl   17  --   2.14875210E+02  1.81455371E+01 -6.34652967E-02  7.86556365E+00
  25   25   25     Cl   17  --   2.11651718E+02  1.81976422E+01  3.10625690E-01  7.80250349E+00
  26   26   26     Cl   17  --   2.12398534E+02  1.83515753E+01  6.91639416E-01  7.88716777E+00
  27   27   27     Cl   17  --   2.34651937E+02  1.75630774E+01 -4.26974051E-01  7.86085027E+00
  28   28   28     Cl   17  --   2.32050361E+02  1.78436527E+01 -5.38157816E-01  7.81096497E+00
  29   29   29     Cl   17  --   2.40305613E+02  1.74964580E+01 -5.95785788E-02  7.81244955E+00
  30   30   30     Cl   17  --   2.16995457E+02  1.81069792E+01 -2.14312859E-02  7.80399410E+00
  31   31   31     Cl   17  --   2.38646095E+02  1.74973082E+01 -1.57951384E-01  7.81151488E+00
  32   32   32     Cl   17  --   2.23544448E+02  1.75948892E+01  1.58213864E-01  7.81017089E+00
  33   33   33     Cl   17  --   2.25234599E+02  1.78853455E+01 -2.21064881E-01  7.85295082E+00
  34   34   34     As   33  --   3.12427510E+02  3.40000744E+01 -1.35521638E-01  1.72449859E+01
  35   35   35     As   33  --   2.89990902E+02  3.74367095E+01 -3.21953911E-02  1.73061550E+01
  36   36   36     As   33  --   3.01359789E+02  3.47313788E+01  4.78198821E-01  1.72165132E+01
  37   37   37     As   33  --   3.14276318E+02  3.44544838E+01 -5.26868939E-01  1.72337421E+01
  38   38   38     As   33  --   2.90818933E+02  3.40222761E+01 -5.05796524E-02  1.72488811E+01
  39   39   39     As   33  --   2.84818298E+02  3.53055420E+01  1.44445603E-01  1.71568170E+01
  40   40   40     Ba   56  --   1.78984773E+02  5.25892773E+01 -4.72885141E-02  8.37747433E+00
  41   41   41     Ba   56  --   1.81785978E+02  5.26927995E+01  5.39218325E-02  8.36605578E+00
  42   42   42     Ba   56  --   1.93461755E+02  5.23803785E+01 -1.72544143E-02  8.37481905E+00
  43   43   43     Ba   56  --   1.82816286E+02  5.29361882E+01 -3.17623595E-01  8.51440029E+00
  44   44   44     Ba   56  --   1.82468521E+02  7.63137460E+01 -1.96071828E-01  8.37066284E+00
  45   45   45     Ba   56  --   1.77679297E+02  5.29131463E+01 -9.23056241E-03  8.38140169E+00
  46   46   46     Ba   56  --   1.86969074E+02  5.26082905E+01  1.95836590E-01  8.43175710E+00
  47   47   47     Ba   56  --   1.86345803E+02  5.22930188E+01  4.29574067E-02  8.43128924E+00
  48   48   48     Ba   56  --   1.81671992E+02  5.26502513E+01  1.82655774E-02  8.37396556E+00
  49   49   49     Ba   56  --   1.89885689E+02  5.72933992E+01  7.33304152E-01  8.36906208E+00
  50   50   50     Ba   56  --   1.89042155E+02  5.38318734E+01  1.04813924E+00  8.37447138E+00
  51   51   51     Ba   56  --   1.84908130E+02  5.26905937E+01 -1.61378195E-01  8.50483713E+00
------------------------------------------------------------------------------------------------
  Sum                            9.83764525E+03  1.37717591E+03  3.81164544E-11  3.96000000E+02
```

critic2 took 27.1 s, reading the grids included, with 16 threads (AMD EPYC).

The basins hold 396.000 of the cell's 396 valence electrons, and fill 1457.79 of its 1457.79 Å³. An atom's charge is the valence count that the calculation gives it, less the electrons N in its basin. Its radius is that of a sphere of the basin's volume.

| Site | Atoms | Fractional position | Valence | N | Charge (e) | Volume (Å³) | Radius (Å) |
| --- | --- | --- | --- | --- | --- | --- | --- |
| Ba1 | 1 | 0.637 0.179 0.918 | 10 | 8.377 | +1.623 | 26.52 | 1.85 |
| Ba2 | 1 | 0.572 0.928 0.183 | 10 | 8.366 | +1.634 | 26.94 | 1.86 |
| Ba3 | 1 | 0.655 0.829 0.778 | 10 | 8.375 | +1.625 | 28.67 | 1.90 |
| Ba4 | 1 | 0.064 0.061 0.379 | 10 | 8.514 | +1.486 | 27.09 | 1.86 |
| Ba5 | 1 | 0.607 0.560 0.047 | 10 | 8.371 | +1.629 | 27.04 | 1.86 |
| Ba6 | 1 | 0.093 0.246 0.111 | 10 | 8.381 | +1.619 | 26.33 | 1.85 |
| Ba7 | 1 | 0.544 0.309 0.312 | 10 | 8.432 | +1.568 | 27.71 | 1.88 |
| Ba8 | 1 | 0.196 0.122 0.722 | 10 | 8.431 | +1.569 | 27.61 | 1.88 |
| Ba9 | 1 | 0.117 0.863 0.985 | 10 | 8.374 | +1.626 | 26.92 | 1.86 |
| Ba10 | 1 | 0.156 0.490 0.850 | 10 | 8.369 | +1.631 | 28.14 | 1.89 |
| Ba11 | 1 | 0.048 0.604 0.256 | 10 | 8.374 | +1.626 | 28.01 | 1.88 |
| Ba12 | 1 | 0.738 0.365 0.638 | 10 | 8.505 | +1.495 | 27.40 | 1.87 |
| Mg1 | 1 | 0.282 0.894 0.559 | 2 | 0.426 | +1.574 | 7.22 | 1.20 |
| Mg2 | 1 | 0.134 0.737 0.447 | 2 | 0.430 | +1.570 | 6.87 | 1.18 |
| Mg3 | 1 | 0.773 0.674 0.576 | 2 | 0.423 | +1.577 | 7.01 | 1.19 |
| Mg4 | 1 | 0.647 0.866 0.444 | 2 | 0.416 | +1.584 | 6.66 | 1.17 |
| Mg5 | 1 | 0.748 0.064 0.551 | 2 | 0.445 | +1.555 | 7.31 | 1.20 |
| Mg6 | 1 | 0.609 0.554 0.438 | 2 | 0.425 | +1.575 | 6.81 | 1.18 |
| Mg7 | 1 | 0.242 0.525 0.559 | 2 | 0.422 | +1.578 | 6.74 | 1.17 |
| Be1 | 1 | 0.114 0.366 0.470 | 2 | 0.432 | +1.568 | 2.91 | 0.89 |
| Be2 | 1 | 0.320 0.195 0.509 | 2 | 0.475 | +1.525 | 3.39 | 0.93 |
| As1 | 1 | 0.929 0.870 0.535 | 15 | 17.245 | -2.245 | 46.30 | 2.23 |
| As2 | 1 | 0.444 0.705 0.517 | 15 | 17.306 | -2.306 | 42.97 | 2.17 |
| As3 | 1 | 0.434 0.367 0.501 | 15 | 17.216 | -2.216 | 44.66 | 2.20 |
| As4 | 1 | 0.477 0.057 0.460 | 15 | 17.234 | -2.234 | 46.57 | 2.23 |
| As5 | 1 | 0.953 0.543 0.473 | 15 | 17.249 | -2.249 | 43.09 | 2.17 |
| As6 | 1 | 0.024 0.204 0.548 | 15 | 17.157 | -2.157 | 42.21 | 2.16 |
| Cl1 | 1 | 0.797 0.837 0.321 | 7 | 7.863 | -0.863 | 32.32 | 1.98 |
| Cl2 | 1 | 0.633 0.602 0.706 | 7 | 7.854 | -0.854 | 36.52 | 2.06 |
| Cl3 | 1 | 0.840 0.740 0.119 | 7 | 7.810 | -0.810 | 34.60 | 2.02 |
| Cl4 | 1 | 0.871 0.372 0.979 | 7 | 7.809 | -0.809 | 34.67 | 2.02 |
| Cl5 | 1 | 0.885 0.683 0.905 | 7 | 7.818 | -0.818 | 37.09 | 2.07 |
| Cl6 | 1 | 0.335 0.741 0.121 | 7 | 7.812 | -0.812 | 34.72 | 2.02 |
| Cl7 | 1 | 0.272 0.868 0.698 | 7 | 7.853 | -0.853 | 37.22 | 2.07 |
| Cl8 | 1 | 0.254 0.824 0.319 | 7 | 7.861 | -0.861 | 33.29 | 2.00 |
| Cl9 | 1 | 0.833 0.429 0.176 | 7 | 7.803 | -0.803 | 31.49 | 1.96 |
| Cl10 | 1 | 0.816 0.129 0.245 | 7 | 7.812 | -0.812 | 32.79 | 1.99 |
| Cl11 | 1 | 0.379 0.369 0.980 | 7 | 7.809 | -0.809 | 34.73 | 2.02 |
| Cl12 | 1 | 0.399 0.995 0.862 | 7 | 7.799 | -0.799 | 31.37 | 1.96 |
| Cl13 | 1 | 0.907 0.991 0.848 | 7 | 7.807 | -0.807 | 32.82 | 1.99 |
| Cl14 | 1 | 0.326 0.435 0.174 | 7 | 7.802 | -0.802 | 31.58 | 1.96 |
| Cl15 | 1 | 0.636 0.085 0.683 | 7 | 7.866 | -0.866 | 31.84 | 1.97 |
| Cl16 | 1 | 0.335 0.129 0.237 | 7 | 7.803 | -0.803 | 31.36 | 1.96 |
| Cl17 | 1 | 0.093 0.340 0.351 | 7 | 7.887 | -0.887 | 31.47 | 1.96 |
| Cl18 | 1 | 0.087 0.543 0.680 | 7 | 7.861 | -0.861 | 34.77 | 2.02 |
| Cl19 | 1 | 0.351 0.052 0.050 | 7 | 7.811 | -0.811 | 34.39 | 2.02 |
| Cl20 | 1 | 0.387 0.683 0.907 | 7 | 7.812 | -0.812 | 35.61 | 2.04 |
| Cl21 | 1 | 0.926 0.294 0.791 | 7 | 7.804 | -0.804 | 32.16 | 1.97 |
| Cl22 | 1 | 0.855 0.053 0.050 | 7 | 7.811 | -0.811 | 35.36 | 2.04 |
| Cl23 | 1 | 0.425 0.312 0.778 | 7 | 7.810 | -0.810 | 33.13 | 1.99 |
| Cl24 | 1 | 0.578 0.576 0.303 | 7 | 7.853 | -0.853 | 33.38 | 2.00 |

For an error bar the charges were found again in r²SCAN with lighter settings: 500 eV, a 2×1×1 mesh, a grid of 100×162×240 points and no rVV10.

```
* Integrated atomic properties
# Integrable properties 1 to 4
# Id   cp   ncp   Name  Z   mult     Volume            Pop             Lap          electrons
  1    1    1      Be   4   --   1.96723010E+01  2.42592722E+00  1.51681995E-01  4.33170939E-01
  2    2    2      Be   4   --   2.32915685E+01  2.47407822E+00  3.88081078E-02  4.80832008E-01
  3    3    3      Mg   12  --   4.88586673E+01  1.07049620E+01  6.12615812E-01  4.25429610E-01
  4    4    4      Mg   12  --   4.64600654E+01  1.01509025E+01  1.43961008E-02  4.29249912E-01
  5    5    5      Mg   12  --   4.75196992E+01  1.03431284E+01 -2.57698775E-01  4.24152842E-01
  6    6    6      Mg   12  --   4.50552248E+01  1.01492044E+01 -5.83550792E-02  4.14541454E-01
  7    7    7      Mg   12  --   4.97518651E+01  1.02377173E+01 -1.02944103E-01  4.47630028E-01
  8    8    8      Mg   12  --   4.61726056E+01  1.05391866E+01 -2.63878843E-02  4.26152228E-01
  9    9    9      Mg   12  --   4.54136671E+01  1.08556705E+01  2.71230118E-01  4.18498655E-01
  10   10   10     Cl   17  --   2.17929869E+02  1.74713779E+01 -8.86647060E-02  7.86198821E+00
  11   11   11     Cl   17  --   2.46386325E+02  1.71878863E+01  6.11682702E-01  7.85386928E+00
  12   12   12     Cl   17  --   2.33479964E+02  1.77364254E+01 -1.21730890E-01  7.81225006E+00
  13   13   13     Cl   17  --   2.33953701E+02  1.89005021E+01  6.12802792E-01  7.81061198E+00
  14   14   14     Cl   17  --   2.50318979E+02  1.73808089E+01  5.29651267E-02  7.82002802E+00
  15   15   15     Cl   17  --   2.34270227E+02  1.78330911E+01  3.14940999E-01  7.81415507E+00
  16   16   16     Cl   17  --   2.50968692E+02  1.73652881E+01  5.38993090E-01  7.85239801E+00
  17   17   17     Cl   17  --   2.24586710E+02  1.71286541E+01  7.70580387E-02  7.86085960E+00
  18   18   18     Cl   17  --   2.12545671E+02  1.72296447E+01 -3.67802548E-01  7.80501282E+00
  19   19   19     Cl   17  --   2.21302022E+02  1.78498503E+01 -1.05608360E-01  7.81369768E+00
  20   20   20     Cl   17  --   2.34385735E+02  1.89488568E+01  1.13517904E-01  7.81070543E+00
  21   21   21     Cl   17  --   2.11657325E+02  1.88974726E+01 -8.29620009E-03  7.80057515E+00
  22   22   22     Cl   17  --   2.21529094E+02  1.71194106E+01 -1.82500744E-01  7.80895716E+00
  23   23   23     Cl   17  --   2.13140511E+02  1.71176042E+01 -6.73158327E-01  7.80446730E+00
  24   24   24     Cl   17  --   2.14747405E+02  1.77887804E+01  4.24920475E-02  7.86590295E+00
  25   25   25     Cl   17  --   2.11596673E+02  1.78055347E+01  2.93836804E-02  7.80356167E+00
  26   26   26     Cl   17  --   2.12262255E+02  1.81071764E+01  2.39235088E-01  7.88709530E+00
  27   27   27     Cl   17  --   2.34506295E+02  1.79204442E+01 -1.81201445E-01  7.86023080E+00
  28   28   28     Cl   17  --   2.32030807E+02  1.78077375E+01  1.86900396E-01  7.81298953E+00
  29   29   29     Cl   17  --   2.40240898E+02  1.72805597E+01 -2.61578962E-01  7.81433656E+00
  30   30   30     Cl   17  --   2.17003435E+02  1.72017405E+01 -3.79455150E-01  7.80570871E+00
  31   31   31     Cl   17  --   2.38657643E+02  1.72719532E+01 -3.34948257E-02  7.81363207E+00
  32   32   32     Cl   17  --   2.23593962E+02  1.71260520E+01  7.10540770E-01  7.81213817E+00
  33   33   33     Cl   17  --   2.25111692E+02  1.77003978E+01  8.83670856E-01  7.85302335E+00
  34   34   34     As   33  --   3.12395222E+02  3.51098786E+01  1.50797119E-01  1.72475920E+01
  35   35   35     As   33  --   2.90044465E+02  3.44800851E+01  8.40845036E-02  1.73070440E+01
  36   36   36     As   33  --   3.01445806E+02  3.37046789E+01  2.03823282E-01  1.72192582E+01
  37   37   37     As   33  --   3.14375031E+02  3.37557361E+01  1.61673533E-01  1.72371464E+01
  38   38   38     As   33  --   2.90784714E+02  3.39541425E+01 -1.66613062E-01  1.72506344E+01
  39   39   39     As   33  --   2.84634498E+02  3.36909214E+01  3.32740621E-01  1.71587871E+01
  40   40   40     Ba   56  --   1.78967906E+02  5.40637672E+01  5.75889160E-02  8.37345340E+00
  41   41   41     Ba   56  --   1.81759897E+02  5.30348921E+01 -7.54123749E-02  8.36189642E+00
  42   42   42     Ba   56  --   1.93446506E+02  5.17540180E+01 -2.04678777E-04  8.37060999E+00
  43   43   43     Ba   56  --   1.82676660E+02  5.35192162E+01 -6.87659097E-01  8.51030269E+00
  44   44   44     Ba   56  --   1.82422860E+02  5.26487070E+01 -9.84691594E-02  8.36649751E+00
  45   45   45     Ba   56  --   1.77671926E+02  5.22239306E+01  6.03679580E-02  8.37738421E+00
  46   46   46     Ba   56  --   1.86920223E+02  5.33513094E+01 -6.18031198E-01  8.42725560E+00
  47   47   47     Ba   56  --   1.86338212E+02  5.19133568E+01 -9.47559328E-01  8.42754843E+00
  48   48   48     Ba   56  --   1.81639537E+02  5.21563920E+01 -1.57515773E-02  8.36978505E+00
  49   49   49     Ba   56  --   1.89787198E+02  5.21928485E+01 -4.89197745E-02  8.36506758E+00
  50   50   50     Ba   56  --   1.89103879E+02  5.26574877E+01 -2.79735542E-01  8.37070234E+00
  51   51   51     Ba   56  --   1.84829157E+02  5.70315759E+01 -7.66757762E-01  8.50117837E+00
------------------------------------------------------------------------------------------------
  Sum                            9.83764525E+03  1.34330097E+03  1.57678315E-11  3.95999996E+02
```

critic2 took 20.7 s, reading the grids included, with 16 threads (AMD EPYC).

Then they were found with those settings in the hybrid HSE06.

```
       N       E                     dE             d eps       ncg     rms          rms(c)
DAV:   1    -0.263469652773E+03   -0.26347E+03   -0.16729E+01  1192   0.124E+01    0.697E+00
DAV:   2    -0.263555926508E+03   -0.86274E-01   -0.54899E-01  1560   0.302E+00    0.613E+00
DAV:   3    -0.263540436866E+03    0.15490E-01   -0.35493E-02  1384   0.624E-01    0.463E+00
DAV:   4    -0.263528862495E+03    0.11574E-01   -0.86065E-03  1072   0.216E-01    0.344E+00
DAV:   5    -0.263523782935E+03    0.50796E-02   -0.52809E-03   976   0.199E-01    0.255E+00
DAV:   6    -0.263521586022E+03    0.21969E-02   -0.25257E-03   912   0.204E-01    0.189E+00
DAV:   7    -0.263520597305E+03    0.98872E-03   -0.13186E-03   712   0.180E-01    0.141E+00
DAV:   8    -0.263520154987E+03    0.44232E-03   -0.86809E-04   664   0.190E-01    0.106E+00
DAV:   9    -0.263519984431E+03    0.17056E-03   -0.75282E-04   640   0.167E-01    0.789E-01
DAV:  10    -0.263519946495E+03    0.37936E-04   -0.59563E-04   640   0.160E-01    0.590E-01
DAV:  11    -0.263519965621E+03   -0.19126E-04   -0.46469E-04   616   0.131E-01    0.439E-01
DAV:  12    -0.263520004578E+03   -0.38957E-04   -0.33756E-04   592   0.119E-01    0.328E-01
DAV:  13    -0.263520044725E+03   -0.40147E-04   -0.24287E-04   592   0.952E-02    0.244E-01
DAV:  14    -0.263520079931E+03   -0.35206E-04   -0.16744E-04   592   0.840E-02
   1 F= -.26352008E+03 E0= -.26352008E+03  d E =-.996469E-19
```

```
* Integrated atomic properties
# Integrable properties 1 to 4
# Id   cp   ncp   Name  Z   mult     Volume            Pop             Lap          electrons
  1    1    1      Be   4   --   2.07245123E+01  2.45338216E+00  9.00784845E-02  4.60153355E-01
  2    2    2      Be   4   --   2.43977559E+01  2.49900678E+00  3.65397233E-02  5.05317855E-01
  3    3    3      Mg   12  --   4.96775986E+01  1.07258964E+01  5.89017126E-01  4.45049032E-01
  4    4    4      Mg   12  --   4.71976492E+01  1.01714257E+01  7.44278098E-03  4.48483101E-01
  5    5    5      Mg   12  --   4.82638900E+01  1.03637151E+01 -2.46977349E-01  4.43419502E-01
  6    6    6      Mg   12  --   4.57083624E+01  1.01683032E+01 -4.33481579E-02  4.32357310E-01
  7    7    7      Mg   12  --   5.07539929E+01  1.02605883E+01 -1.09609288E-01  4.69154446E-01
  8    8    8      Mg   12  --   4.69458240E+01  1.05598257E+01 -4.96354291E-02  4.45473994E-01
  9    9    9      Mg   12  --   4.60589783E+01  1.08745044E+01  2.76740199E-01  4.36002611E-01
  10   10   10     Cl   17  --   2.17740466E+02  1.74705045E+01 -1.12983678E-02  7.86135371E+00
  11   11   11     Cl   17  --   2.46503348E+02  1.71874680E+01  5.97982384E-01  7.85499961E+00
  12   12   12     Cl   17  --   2.33817319E+02  1.77392838E+01 -1.22602130E-01  7.81632834E+00
  13   13   13     Cl   17  --   2.34279224E+02  1.89035260E+01  5.97774834E-01  7.81425523E+00
  14   14   14     Cl   17  --   2.50670701E+02  1.73833895E+01  5.16738764E-02  7.82489811E+00
  15   15   15     Cl   17  --   2.34562349E+02  1.78361218E+01  3.13889378E-01  7.81838701E+00
  16   16   16     Cl   17  --   2.51038518E+02  1.73645525E+01  5.00846920E-01  7.85303562E+00
  17   17   17     Cl   17  --   2.24578722E+02  1.71285050E+01  2.31720151E-01  7.86114214E+00
  18   18   18     Cl   17  --   2.12769317E+02  1.72328562E+01 -3.67566278E-01  7.80818831E+00
  19   19   19     Cl   17  --   2.21460567E+02  1.78528479E+01 -1.10833782E-01  7.81664502E+00
  20   20   20     Cl   17  --   2.34709668E+02  1.89517435E+01  9.96152066E-02  7.81422073E+00
  21   21   21     Cl   17  --   2.11973182E+02  1.89004845E+01  4.42731951E-02  7.80387762E+00
  22   22   22     Cl   17  --   2.21681648E+02  1.71221043E+01 -1.99771562E-01  7.81221263E+00
  23   23   23     Cl   17  --   2.13402694E+02  1.71211544E+01 -6.37503180E-01  7.80804712E+00
  24   24   24     Cl   17  --   2.14619288E+02  1.77893886E+01 -3.70883199E-02  7.86603534E+00
  25   25   25     Cl   17  --   2.11787935E+02  1.78084922E+01  5.43247656E-02  7.80635273E+00
  26   26   26     Cl   17  --   2.12263960E+02  1.81086215E+01  3.31217200E-01  7.88803687E+00
  27   27   27     Cl   17  --   2.34348941E+02  1.79198051E+01 -1.67865015E-01  7.86041137E+00
  28   28   28     Cl   17  --   2.32314738E+02  1.78107653E+01  2.06246771E-01  7.81639971E+00
  29   29   29     Cl   17  --   2.40530530E+02  1.72831744E+01 -2.54422478E-01  7.81896920E+00
  30   30   30     Cl   17  --   2.17196340E+02  1.72045622E+01 -3.56916085E-01  7.80838007E+00
  31   31   31     Cl   17  --   2.39033582E+02  1.72751027E+01 -5.18165001E-02  7.81728038E+00
  32   32   32     Cl   17  --   2.23764708E+02  1.71288857E+01  7.05630000E-01  7.81505526E+00
  33   33   33     Cl   17  --   2.25065274E+02  1.77006100E+01  8.07755213E-01  7.85321207E+00
  34   34   34     As   33  --   3.11728630E+02  3.50811212E+01  1.76404927E-01  1.72191500E+01
  35   35   35     As   33  --   2.89343942E+02  3.44493941E+01 -8.07805683E-03  1.72764956E+01
  36   36   36     As   33  --   3.00809177E+02  3.36779304E+01  2.42887082E-01  1.71916845E+01
  37   37   37     As   33  --   3.13773667E+02  3.37285350E+01  1.23639905E-02  1.72093633E+01
  38   38   38     As   33  --   2.90055942E+02  3.39238060E+01 -1.19254654E-01  1.72200120E+01
  39   39   39     As   33  --   2.84053376E+02  3.36665328E+01  2.87545683E-01  1.71332738E+01
  40   40   40     Ba   56  --   1.78329906E+02  5.40577926E+01  4.91340890E-02  8.36689884E+00
  41   41   41     Ba   56  --   1.81137376E+02  5.30286490E+01 -8.82986066E-02  8.35554043E+00
  42   42   42     Ba   56  --   1.92925769E+02  5.17466457E+01  1.63435666E-03  8.36376410E+00
  43   43   43     Ba   56  --   1.81963990E+02  5.35150344E+01 -6.79198986E-01  8.50533547E+00
  44   44   44     Ba   56  --   1.81776242E+02  5.26423828E+01 -9.29205043E-02  8.36016178E+00
  45   45   45     Ba   56  --   1.77039859E+02  5.22179929E+01  4.90841940E-02  8.37091575E+00
  46   46   46     Ba   56  --   1.86304484E+02  5.33456017E+01 -6.73041871E-01  8.42088846E+00
  47   47   47     Ba   56  --   1.85712369E+02  5.19079621E+01 -9.06373084E-01  8.42145866E+00
  48   48   48     Ba   56  --   1.80984309E+02  5.21500959E+01 -1.84312342E-02  8.36351192E+00
  49   49   49     Ba   56  --   1.89208531E+02  5.21867346E+01 -5.22438551E-02  8.35927301E+00
  50   50   50     Ba   56  --   1.88469509E+02  5.26498275E+01 -2.64142090E-01  8.36288613E+00
  51   51   51     Ba   56  --   1.84186587E+02  5.70276797E+01 -6.92585668E-01  8.49624706E+00
------------------------------------------------------------------------------------------------
  Sum                            9.83764525E+03  1.34330432E+03 -1.52290403E-11  3.95999996E+02
```

The error bar is the root of the sum of the squares of the two changes in each element's mean. It covers the settings and the choice between these two functionals, and not the choice of how to divide space.

| Element | First run (e) | Lighter settings (e) | HSE06 (e) | ± |
| --- | --- | --- | --- | --- |
| Ba | +1.594 | +1.598 | +1.604 | 0.007 |
| Mg | +1.573 | +1.573 | +1.554 | 0.019 |
| Be | +1.547 | +1.543 | +1.517 | 0.026 |
| As | -2.235 | -2.237 | -2.208 | 0.028 |
| Cl | -0.826 | -0.827 | -0.830 | 0.003 |

Hirshfeld's rule divides space otherwise. It shares the density at each point among the atoms in proportion to their free, neutral densities, and usually gives smaller charges. Here it was applied to the smooth valence density of the first run.

```
* Integrated atomic properties
# Integrable properties 1 to 4
# Id   cp   ncp   Name  Z   mult     Volume            Pop             Lap          electrons
  1    1    1      Be   4   --   9.09181699E+01  3.94105886E+00  1.32774687E+00  1.97737796E+00
  2    2    2      Be   4   --   9.45816033E+01  3.96764575E+00  1.03633646E+00  2.02694266E+00
  3    3    3      Mg   12  --   1.49694442E+02  1.17698121E+01  1.27839523E+00  1.79219478E+00
  4    4    4      Mg   12  --   1.36533393E+02  1.17432894E+01  1.27125716E+00  1.82669219E+00
  5    5    5      Mg   12  --   1.43302796E+02  1.17392349E+01  1.31767427E+00  1.81025581E+00
  6    6    6      Mg   12  --   1.37659748E+02  1.17111660E+01  1.28619452E+00  1.82756849E+00
  7    7    7      Mg   12  --   1.48459782E+02  1.16781440E+01  1.19778862E+00  1.82465387E+00
  8    8    8      Mg   12  --   1.42559050E+02  1.17134057E+01  1.28781172E+00  1.83265544E+00
  9    9    9      Mg   12  --   1.40946211E+02  1.18402941E+01  1.24721954E+00  1.82575190E+00
  10   10   10     Cl   17  --   1.48454342E+02  1.68113044E+01 -1.59173692E+00  7.12615253E+00
  11   11   11     Cl   17  --   1.62585932E+02  1.71559670E+01 -1.53144680E+00  7.15056025E+00
  12   12   12     Cl   17  --   1.54462090E+02  1.71853411E+01 -1.58425112E+00  7.17548813E+00
  13   13   13     Cl   17  --   1.53013063E+02  1.67741845E+01 -1.57938384E+00  7.17403891E+00
  14   14   14     Cl   17  --   1.60057540E+02  1.68966364E+01 -1.57331410E+00  7.18324177E+00
  15   15   15     Cl   17  --   1.55752955E+02  1.73424228E+01 -1.56710893E+00  7.18295131E+00
  16   16   16     Cl   17  --   1.64827386E+02  1.67667783E+01 -1.52765355E+00  7.14261716E+00
  17   17   17     Cl   17  --   1.52165604E+02  1.68766144E+01 -1.59888238E+00  7.13087746E+00
  18   18   18     Cl   17  --   1.47825072E+02  1.75356867E+01 -1.56119241E+00  7.18041354E+00
  19   19   19     Cl   17  --   1.51133513E+02  1.71209937E+01 -1.57561845E+00  7.17822756E+00
  20   20   20     Cl   17  --   1.52827801E+02  1.70881065E+01 -1.59302842E+00  7.17071713E+00
  21   21   21     Cl   17  --   1.46048807E+02  1.72006487E+01 -1.57296009E+00  7.17251742E+00
  22   22   22     Cl   17  --   1.51036572E+02  1.72365972E+01 -1.57916646E+00  7.17509955E+00
  23   23   23     Cl   17  --   1.48683762E+02  1.83895633E+01 -1.55793489E+00  7.18368319E+00
  24   24   24     Cl   17  --   1.44753421E+02  1.73799099E+01 -1.70184035E+00  7.10011477E+00
  25   25   25     Cl   17  --   1.46138035E+02  1.75518723E+01 -1.60724145E+00  7.16305316E+00
  26   26   26     Cl   17  --   1.43289167E+02  1.75247311E+01 -1.79372512E+00  7.06421718E+00
  27   27   27     Cl   17  --   1.56652678E+02  1.68415548E+01 -1.53903802E+00  7.13630918E+00
  28   28   28     Cl   17  --   1.52772683E+02  1.72082920E+01 -1.57040200E+00  7.18141938E+00
  29   29   29     Cl   17  --   1.57175479E+02  1.68545312E+01 -1.58081916E+00  7.17647801E+00
  30   30   30     Cl   17  --   1.48297635E+02  1.74667770E+01 -1.58782595E+00  7.16986845E+00
  31   31   31     Cl   17  --   1.54701392E+02  1.68538892E+01 -1.58589875E+00  7.17390040E+00
  32   32   32     Cl   17  --   1.52425991E+02  1.69527952E+01 -1.58058989E+00  7.17389076E+00
  33   33   33     Cl   17  --   1.53582814E+02  1.71599027E+01 -1.54753390E+00  7.12601385E+00
  34   34   34     As   33  --   1.71170636E+02  3.20876336E+01 -1.50397700E+00  1.52622585E+01
  35   35   35     As   33  --   1.62152845E+02  3.54543458E+01 -1.48850119E+00  1.52378958E+01
  36   36   36     As   33  --   1.67794374E+02  3.27889165E+01 -1.60234179E+00  1.52093651E+01
  37   37   37     As   33  --   1.71414766E+02  3.25078330E+01 -1.59753748E+00  1.52231528E+01
  38   38   38     As   33  --   1.63678690E+02  3.20622357E+01 -1.53172586E+00  1.52227297E+01
  39   39   39     As   33  --   1.66626825E+02  3.34551421E+01 -1.59855485E+00  1.52464385E+01
  40   40   40     Ba   56  --   3.34360040E+02  5.38825126E+01  3.20979531E+00  9.65881506E+00
  41   41   41     Ba   56  --   3.41390638E+02  5.39952784E+01  3.24613214E+00  9.65531478E+00
  42   42   42     Ba   56  --   3.58707115E+02  5.36525517E+01  3.07014547E+00  9.63166246E+00
  43   43   43     Ba   56  --   2.96676777E+02  5.41848104E+01  2.53368805E+00  9.74460083E+00
  44   44   44     Ba   56  --   3.43980827E+02  7.76027701E+01  3.19832663E+00  9.64787719E+00
  45   45   45     Ba   56  --   3.33065413E+02  5.42126003E+01  3.23120424E+00  9.66880109E+00
  46   46   46     Ba   56  --   3.14758798E+02  5.38778514E+01  2.82269873E+00  9.69175042E+00
  47   47   47     Ba   56  --   3.20187792E+02  5.35615215E+01  2.84316465E+00  9.68903292E+00
  48   48   48     Ba   56  --   3.46067612E+02  5.39372375E+01  3.18388697E+00  9.64912333E+00
  49   49   49     Ba   56  --   3.66291612E+02  5.85604077E+01  3.15449861E+00  9.62405868E+00
  50   50   50     Ba   56  --   3.29264572E+02  5.51279669E+01  3.10738874E+00  9.65499584E+00
  51   51   51     Ba   56  --   3.06736987E+02  5.39451477E+01  2.55987716E+00  9.74618321E+00
------------------------------------------------------------------------------------------------
  Sum                            9.83764525E+03  1.37717591E+03 -1.12896537E-09  3.96000000E+02
```

critic2 took 44.6 s, reading the grids included, with 16 threads (AMD EPYC).

| Element | Valence | Mean N | Hirshfeld charge (e) | Bader charge (e) |
| --- | --- | --- | --- | --- |
| Ba | 10 | 9.672 | +0.328 | +1.594 |
| Mg | 2 | 1.820 | +0.180 | +1.573 |
| Be | 2 | 2.002 | -0.002 | +1.547 |
| As | 15 | 15.234 | -0.234 | -2.235 |
| Cl | 7 | 7.158 | -0.158 | -0.826 |

The nominal charges are oxidation states that were assumed with the composition, and not calculated, so they need not be this structure's. Against them the mean Bader charges are Ba +1.59 for +2 (80%), Mg +1.57 for +2 (79%), Be +1.55 for +2 (77%), As -2.23 for -3 (74%) and Cl -0.83 for -1 (83%).

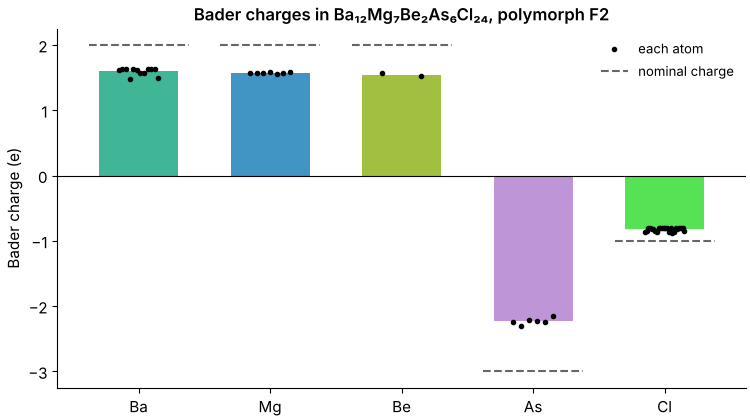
The Bader charge of each atom (dots) and each element's mean (bars), with the assumed nominal charges (dashed).

Neighbours are pairs with no third atom in the sphere that they span, and within 1.2 times either atom's nearest distance, with each distance scaled by the two covalent radii. A contact with under a fifth of the density of the densest one between the same elements is left out, as is one whose line dips twice. Along each pair's straight line the density of all electrons was interpolated, and its least value found. That lies close to the bond critical point of an unbent bond. It is low where closed shells touch, and higher where electrons are shared. Its place divides the distance into two radii.

| Pair | Distance (Å) | In the cell | Least density (e/Å³) | First radius (Å) | Second radius (Å) |
| --- | --- | --- | --- | --- | --- |
| Be2–As6 | 2.176 | 1 | 0.383 | 0.65 | 1.52 |
| Be2–As3 | 2.178 | 1 | 0.367 | 0.65 | 1.52 |
| Be2–As4 | 2.183 | 1 | 0.367 | 0.65 | 1.53 |
| Be1–As6 | 2.258 | 1 | 0.344 | 0.65 | 1.60 |
| Be1–As5 | 2.374 | 1 | 0.276 | 0.69 | 1.69 |
| Be1–As3 | 2.415 | 1 | 0.266 | 0.70 | 1.71 |
| Be1–Cl17 | 2.153 | 1 | 0.266 | 0.65 | 1.51 |
| Mg7–Cl18 | 2.329 | 1 | 0.259 | 0.91 | 1.42 |
| Mg6–Cl24 | 2.356 | 1 | 0.249 | 0.92 | 1.44 |
| Mg4–Cl1 | 2.368 | 1 | 0.239 | 0.92 | 1.44 |
| Mg1–Cl7 | 2.392 | 1 | 0.229 | 0.93 | 1.46 |
| Mg5–Cl15 | 2.406 | 1 | 0.219 | 0.94 | 1.47 |
| Mg2–Cl8 | 2.422 | 1 | 0.213 | 0.94 | 1.48 |
| Mg3–Cl2 | 2.444 | 1 | 0.207 | 0.95 | 1.49 |
| Mg4–As2 | 2.547 | 1 | 0.225 | 0.97 | 1.58 |
| Mg7–As3 | 2.563 | 1 | 0.230 | 0.97 | 1.59 |
| Mg3–As1 | 2.574 | 1 | 0.227 | 0.95 | 1.62 |
| Mg7–As2 | 2.576 | 1 | 0.213 | 0.98 | 1.60 |
| Mg4–As4 | 2.581 | 1 | 0.205 | 0.98 | 1.60 |
| Mg5–As6 | 2.592 | 1 | 0.220 | 0.96 | 1.63 |
| Mg6–As2 | 2.602 | 1 | 0.205 | 0.96 | 1.64 |
| Mg6–As5 | 2.606 | 1 | 0.206 | 0.96 | 1.64 |
| Mg6–As3 | 2.615 | 1 | 0.202 | 0.97 | 1.65 |
| Mg2–As5 | 2.617 | 1 | 0.214 | 0.97 | 1.65 |
| Mg5–As4 | 2.630 | 1 | 0.205 | 0.97 | 1.66 |
| Mg1–As1 | 2.639 | 1 | 0.198 | 0.98 | 1.66 |
| Mg2–As2 | 2.639 | 1 | 0.194 | 0.98 | 1.66 |
| Mg5–As1 | 2.647 | 1 | 0.191 | 0.98 | 1.67 |
| Mg7–As5 | 2.655 | 1 | 0.182 | 0.98 | 1.67 |
| Mg1–As2 | 2.658 | 1 | 0.187 | 0.98 | 1.67 |
| Mg2–As1 | 2.665 | 1 | 0.189 | 0.99 | 1.68 |
| Mg3–As2 | 2.672 | 1 | 0.180 | 0.99 | 1.68 |
| Mg4–As1 | 2.696 | 1 | 0.179 | 1.00 | 1.70 |
| Mg1–As4 | 2.718 | 1 | 0.184 | 1.01 | 1.71 |
| Mg3–As5 | 2.737 | 1 | 0.174 | 1.01 | 1.72 |
| Ba10–Cl18 | 3.025 | 1 | 0.178 | 1.54 | 1.48 |
| Ba4–Cl16 | 3.031 | 1 | 0.179 | 1.55 | 1.49 |
| Ba8–Cl21 | 3.058 | 1 | 0.169 | 1.53 | 1.53 |
| Ba3–Cl12 | 3.077 | 1 | 0.163 | 1.54 | 1.54 |
| Ba4–Cl10 | 3.077 | 1 | 0.164 | 1.54 | 1.54 |
| Ba10–Cl11 | 3.078 | 1 | 0.163 | 1.54 | 1.54 |
| Ba1–Cl21 | 3.080 | 1 | 0.161 | 1.54 | 1.54 |
| Ba2–Cl1 | 3.086 | 1 | 0.159 | 1.54 | 1.54 |
| Ba3–Cl13 | 3.090 | 1 | 0.159 | 1.54 | 1.54 |
| Ba5–Cl14 | 3.091 | 1 | 0.159 | 1.55 | 1.55 |
| Ba6–Cl9 | 3.091 | 1 | 0.159 | 1.55 | 1.55 |
| Ba6–Cl16 | 3.093 | 1 | 0.156 | 1.55 | 1.55 |
| Ba1–Cl12 | 3.094 | 1 | 0.156 | 1.55 | 1.55 |
| Ba2–Cl16 | 3.094 | 1 | 0.155 | 1.55 | 1.55 |
| Ba9–Cl12 | 3.095 | 1 | 0.156 | 1.55 | 1.55 |
| Ba3–Cl2 | 3.101 | 1 | 0.155 | 1.55 | 1.55 |
| Ba7–Cl16 | 3.102 | 1 | 0.153 | 1.55 | 1.55 |
| Ba10–Cl4 | 3.102 | 1 | 0.154 | 1.55 | 1.55 |
| Ba8–Cl23 | 3.104 | 1 | 0.154 | 1.55 | 1.55 |
| Ba12–Cl21 | 3.108 | 1 | 0.153 | 1.55 | 1.55 |
| Ba8–Cl7 | 3.110 | 1 | 0.155 | 1.55 | 1.55 |
| Ba1–Cl22 | 3.117 | 1 | 0.149 | 1.56 | 1.56 |
| Ba6–Cl10 | 3.119 | 1 | 0.149 | 1.56 | 1.56 |
| Ba7–Cl10 | 3.125 | 1 | 0.148 | 1.56 | 1.56 |
| Ba5–Cl9 | 3.127 | 1 | 0.147 | 1.56 | 1.56 |
| Ba1–Cl11 | 3.128 | 1 | 0.145 | 1.56 | 1.56 |
| Ba6–Cl4 | 3.128 | 1 | 0.146 | 1.56 | 1.56 |
| Ba2–Cl19 | 3.129 | 1 | 0.147 | 1.56 | 1.56 |
| Ba10–Cl23 | 3.135 | 1 | 0.144 | 1.57 | 1.57 |
| Ba11–Cl9 | 3.138 | 1 | 0.144 | 1.57 | 1.57 |
| Ba9–Cl6 | 3.140 | 1 | 0.144 | 1.57 | 1.57 |
| Ba9–Cl3 | 3.140 | 1 | 0.143 | 1.57 | 1.57 |
| Ba7–Cl24 | 3.143 | 1 | 0.145 | 1.57 | 1.57 |
| Ba8–Cl13 | 3.145 | 1 | 0.140 | 1.57 | 1.57 |
| Ba9–Cl13 | 3.146 | 1 | 0.141 | 1.57 | 1.57 |
| Ba6–Cl11 | 3.151 | 1 | 0.139 | 1.58 | 1.58 |
| Ba6–Cl19 | 3.151 | 1 | 0.140 | 1.58 | 1.58 |
| Ba8–Cl12 | 3.151 | 1 | 0.141 | 1.58 | 1.58 |
| Ba10–Cl20 | 3.152 | 1 | 0.139 | 1.58 | 1.58 |
| Ba2–Cl22 | 3.159 | 1 | 0.137 | 1.58 | 1.58 |
| Ba10–Cl5 | 3.161 | 1 | 0.137 | 1.58 | 1.58 |
| Ba9–Cl22 | 3.162 | 1 | 0.136 | 1.58 | 1.58 |
| Ba2–Cl3 | 3.164 | 1 | 0.136 | 1.58 | 1.58 |
| Ba3–Cl20 | 3.165 | 1 | 0.135 | 1.58 | 1.58 |
| Ba12–Cl23 | 3.167 | 1 | 0.135 | 1.58 | 1.58 |
| Ba5–Cl3 | 3.169 | 1 | 0.134 | 1.58 | 1.58 |
| Ba2–Cl6 | 3.171 | 1 | 0.134 | 1.59 | 1.59 |
| Ba6–Cl14 | 3.172 | 1 | 0.134 | 1.59 | 1.59 |
| Ba5–Cl4 | 3.173 | 1 | 0.133 | 1.59 | 1.59 |
| Ba1–Cl19 | 3.177 | 1 | 0.133 | 1.59 | 1.59 |
| Ba11–Cl14 | 3.180 | 1 | 0.132 | 1.59 | 1.59 |
| Ba11–Cl3 | 3.180 | 1 | 0.131 | 1.59 | 1.59 |
| Ba5–Cl6 | 3.183 | 1 | 0.131 | 1.59 | 1.59 |
| Ba3–Cl5 | 3.189 | 1 | 0.129 | 1.59 | 1.59 |
| Ba7–Cl14 | 3.190 | 1 | 0.128 | 1.59 | 1.59 |
| Ba9–Cl19 | 3.193 | 1 | 0.128 | 1.60 | 1.60 |
| Ba10–Cl21 | 3.196 | 1 | 0.126 | 1.60 | 1.60 |
| Ba1–Cl4 | 3.199 | 1 | 0.126 | 1.60 | 1.60 |
| Ba7–Cl9 | 3.199 | 1 | 0.126 | 1.60 | 1.60 |
| Ba3–Cl7 | 3.200 | 1 | 0.127 | 1.60 | 1.60 |
| Ba9–Cl20 | 3.200 | 1 | 0.126 | 1.60 | 1.60 |
| Ba5–Cl20 | 3.203 | 1 | 0.126 | 1.60 | 1.60 |
| Ba5–Cl11 | 3.207 | 1 | 0.123 | 1.60 | 1.60 |
| Ba1–Cl23 | 3.209 | 1 | 0.124 | 1.60 | 1.60 |
| Ba1–Cl13 | 3.210 | 1 | 0.123 | 1.60 | 1.60 |
| Ba6–Cl22 | 3.213 | 1 | 0.122 | 1.61 | 1.61 |
| Ba8–Cl15 | 3.217 | 1 | 0.121 | 1.61 | 1.61 |
| Ba12–Cl2 | 3.231 | 1 | 0.120 | 1.62 | 1.62 |
| Ba5–Cl5 | 3.236 | 1 | 0.118 | 1.62 | 1.62 |
| Ba9–Cl5 | 3.242 | 1 | 0.116 | 1.62 | 1.62 |
| Ba3–Cl15 | 3.254 | 1 | 0.111 | 1.63 | 1.63 |
| Ba11–Cl6 | 3.264 | 1 | 0.110 | 1.63 | 1.63 |
| Ba2–Cl8 | 3.267 | 1 | 0.105 | 1.63 | 1.63 |
| Ba4–Cl17 | 3.268 | 1 | 0.109 | 1.63 | 1.63 |
| Ba7–Cl17 | 3.283 | 1 | 0.106 | 1.64 | 1.64 |
| Ba2–Cl10 | 3.316 | 1 | 0.098 | 1.66 | 1.66 |
| Ba4–Cl8 | 3.332 | 1 | 0.097 | 1.67 | 1.67 |
| Ba11–Cl17 | 3.352 | 1 | 0.091 | 1.68 | 1.68 |
| Ba11–Cl8 | 3.360 | 1 | 0.092 | 1.68 | 1.68 |
| Ba12–Cl15 | 3.361 | 1 | 0.089 | 1.68 | 1.68 |
| Ba11–Cl24 | 3.419 | 1 | 0.081 | 1.71 | 1.71 |
| Ba12–Cl18 | 3.487 | 1 | 0.071 | 1.74 | 1.74 |
| Ba11–Cl1 | 3.510 | 1 | 0.065 | 1.75 | 1.75 |
| Ba4–Cl1 | 3.593 | 1 | 0.058 | 1.80 | 1.80 |
| Mg7–Be1 | 2.801 | 1 | 0.128 | 1.12 | 1.68 |
| Ba12–As6 | 3.223 | 1 | 0.166 | 1.58 | 1.64 |
| Ba4–As1 | 3.370 | 1 | 0.132 | 1.65 | 1.72 |
| Ba12–As3 | 3.379 | 1 | 0.124 | 1.66 | 1.72 |
| Ba4–As4 | 3.405 | 1 | 0.120 | 1.67 | 1.74 |
| Ba8–As6 | 3.405 | 1 | 0.129 | 1.63 | 1.77 |
| Ba7–As3 | 3.462 | 1 | 0.112 | 1.70 | 1.77 |
| Ba4–As6 | 3.556 | 1 | 0.102 | 1.71 | 1.85 |
| Ba12–As5 | 3.572 | 1 | 0.092 | 1.71 | 1.86 |
| Ba7–As4 | 3.682 | 1 | 0.074 | 1.77 | 1.91 |
| Ba11–As5 | 3.756 | 1 | 0.071 | 1.80 | 1.95 |
| Mg2–Mg7 | 3.098 | 1 | 0.103 | 1.86 | 1.24 |
| Mg1–Mg2 | 3.124 | 1 | 0.101 | 1.78 | 1.34 |
| Mg3–Mg4 | 3.200 | 1 | 0.100 | 1.82 | 1.38 |
| Mg1–Mg4 | 3.201 | 1 | 0.103 | 1.86 | 1.34 |
| Mg6–Mg7 | 3.217 | 1 | 0.103 | 1.32 | 1.90 |
| Mg3–Mg6 | 3.262 | 1 | 0.098 | 1.37 | 1.89 |
| Mg2–Mg3 | 3.297 | 1 | 0.100 | 1.42 | 1.88 |
| Mg4–Mg5 | 3.307 | 1 | 0.101 | 1.29 | 2.02 |
| Ba4–Be2 | 3.581 | 1 | 0.066 | 1.83 | 1.75 |
| Ba8–Be2 | 3.726 | 1 | 0.058 | 1.90 | 1.83 |
| Ba7–Be2 | 3.752 | 1 | 0.054 | 1.88 | 1.88 |
| Ba12–Be1 | 3.800 | 1 | 0.067 | 1.86 | 1.94 |
| Ba4–Mg5 | 3.601 | 1 | 0.054 | 1.94 | 1.66 |
| Ba12–Mg3 | 3.667 | 1 | 0.045 | 1.98 | 1.69 |
| Ba4–Mg4 | 3.805 | 1 | 0.044 | 2.02 | 1.79 |
| Ba4–Mg2 | 3.881 | 1 | 0.046 | 1.98 | 1.90 |
| Ba7–Mg6 | 3.899 | 1 | 0.052 | 1.95 | 1.95 |
| Ba4–Mg1 | 3.918 | 1 | 0.050 | 1.96 | 1.96 |
| Ba11–Mg2 | 3.957 | 1 | 0.038 | 2.02 | 1.94 |
| Ba12–Mg5 | 4.022 | 1 | 0.046 | 1.97 | 2.05 |
| Ba12–Mg6 | 4.055 | 1 | 0.045 | 1.99 | 2.07 |

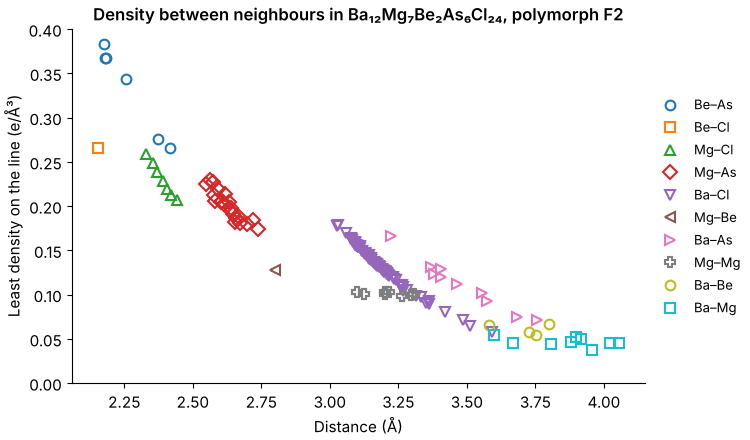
The least electron density on the straight line between each pair of neighbours, against their distance.

This is the density in e/Å³ along the densest contact of each pair of elements, against the share of the way from the first atom to the second.

| Share | Be–As, 2.18 Å | Be–Cl, 2.15 Å | Mg–Cl, 2.33 Å | Mg–As, 2.56 Å | Ba–Cl, 3.03 Å | Mg–Be, 2.80 Å | Ba–As, 3.22 Å | Mg–Mg, 3.10 Å | Ba–Be, 3.80 Å | Ba–Mg, 3.60 Å |
| --- | --- | --- | --- | --- | --- | --- | --- | --- | --- | --- |
| 0.15 | 2.46 | 2.5 | 11.8 | 8.69 | 16.2 | 6.29 | 12.3 | 4.18 | 5.59 | 7.21 |
| 0.20 | 0.781 | 0.715 | 4.14 | 2.7 | 4.25 | 1.75 | 3.32 | 1.03 | 1.95 | 2.29 |
| 0.25 | 0.431 | 0.324 | 1.45 | 0.879 | 1.98 | 0.525 | 1.65 | 0.303 | 0.983 | 1.19 |
| 0.30 | 0.383 | 0.266 | 0.564 | 0.363 | 1.16 | 0.212 | 0.927 | 0.144 | 0.461 | 0.602 |
| 0.35 | 0.405 | 0.293 | 0.302 | 0.239 | 0.657 | 0.139 | 0.503 | 0.112 | 0.21 | 0.286 |
| 0.40 | 0.445 | 0.354 | 0.26 | 0.236 | 0.367 | 0.128 | 0.282 | 0.107 | 0.106 | 0.139 |
| 0.45 | 0.497 | 0.445 | 0.309 | 0.275 | 0.225 | 0.132 | 0.187 | 0.106 | 0.0722 | 0.0787 |
| 0.50 | 0.571 | 0.58 | 0.415 | 0.336 | 0.179 | 0.139 | 0.167 | 0.105 | 0.0677 | 0.0582 |
| 0.55 | 0.663 | 0.773 | 0.582 | 0.421 | 0.205 | 0.149 | 0.195 | 0.104 | 0.0766 | 0.0546 |
| 0.60 | 0.803 | 1.04 | 0.822 | 0.541 | 0.3 | 0.161 | 0.261 | 0.103 | 0.0927 | 0.0585 |
| 0.65 | 1.06 | 1.38 | 1.15 | 0.697 | 0.485 | 0.172 | 0.375 | 0.107 | 0.114 | 0.0663 |
| 0.70 | 1.75 | 1.76 | 1.56 | 0.993 | 0.803 | 0.184 | 0.549 | 0.139 | 0.14 | 0.081 |
| 0.75 | 4.01 | 2.12 | 1.96 | 1.86 | 1.28 | 0.2 | 0.858 | 0.299 | 0.167 | 0.137 |
| 0.80 | 12.1 | 3.16 | 2.59 | 5.41 | 1.84 | 0.275 | 1.82 | 1.02 | 0.194 | 0.436 |
| 0.85 | 38.1 | 10.7 | 7.36 | 20.9 | 2.7 | 0.796 | 7.27 | 4.18 | 0.272 | 2.09 |

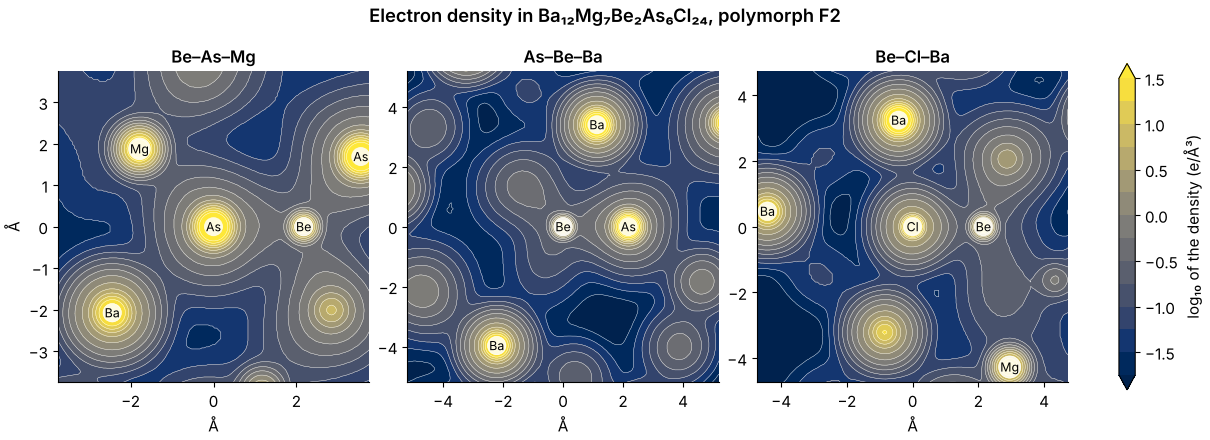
The density of all electrons in planes through Be–As–Mg, As–Be–Ba and Be–Cl–Ba, with contours a quarter of a decade apart. Atoms within 0.35 Å of a plane are labelled.

The electron localisation function, ELF, is near 1 where electrons pair, 0.5 in a uniform gas, and near 0 between closed shells. It was found from the smooth valence orbitals on a grid of 48×72×108 points, so it is only qualitative near a nucleus, and means nothing inside the cores. These are its values along the same lines.

| Share | Be–As | Be–Cl | Mg–Cl | Mg–As | Ba–Cl | Mg–Be | Ba–As | Mg–Mg | Ba–Be | Ba–Mg |
| --- | --- | --- | --- | --- | --- | --- | --- | --- | --- | --- |
| 0.25 | 0.58 | 0.22 | 0.19 | 0.36 | 0.90 | 0.07 | 0.89 | 0.09 | 0.88 | 0.89 |
| 0.30 | 0.75 | 0.44 | 0.38 | 0.58 | 0.89 | 0.15 | 0.86 | 0.16 | 0.74 | 0.82 |
| 0.35 | 0.82 | 0.65 | 0.56 | 0.73 | 0.81 | 0.24 | 0.70 | 0.23 | 0.37 | 0.59 |
| 0.40 | 0.85 | 0.77 | 0.70 | 0.80 | 0.53 | 0.32 | 0.36 | 0.26 | 0.09 | 0.23 |
| 0.45 | 0.84 | 0.83 | 0.78 | 0.83 | 0.18 | 0.37 | 0.16 | 0.28 | 0.05 | 0.07 |
| 0.50 | 0.81 | 0.86 | 0.83 | 0.83 | 0.10 | 0.40 | 0.19 | 0.28 | 0.08 | 0.05 |
| 0.55 | 0.78 | 0.88 | 0.86 | 0.80 | 0.23 | 0.43 | 0.42 | 0.27 | 0.17 | 0.07 |
| 0.60 | 0.76 | 0.89 | 0.87 | 0.77 | 0.57 | 0.44 | 0.67 | 0.25 | 0.28 | 0.11 |
| 0.65 | 0.72 | 0.89 | 0.88 | 0.75 | 0.80 | 0.43 | 0.74 | 0.21 | 0.37 | 0.14 |
| 0.70 | 0.64 | 0.86 | 0.87 | 0.71 | 0.86 | 0.38 | 0.75 | 0.15 | 0.43 | 0.14 |
| 0.75 | 0.53 | 0.81 | 0.83 | 0.63 | 0.88 | 0.28 | 0.74 | 0.08 | 0.43 | 0.09 |

| Pair | Mean ELF where the density is least |
| --- | --- |
| Be–As | 0.71 |
| Be–Cl | 0.44 |
| Mg–Cl | 0.66 |
| Mg–As | 0.75 |
| Ba–Cl | 0.08 |
| Mg–Be | 0.32 |
| Ba–As | 0.12 |
| Mg–Mg | 0.24 |
| Ba–Be | 0.07 |
| Ba–Mg | 0.05 |

Only the outer shell of Mg and Be counts in this ELF, which raises it beside those elements even where a bond is ionic. A high value there doesn't show covalent bonding.

Its maxima above 0.6 that lie over 0.45 Å from every nucleus mark bonding pairs, lone pairs, or the closed outer shell of an anion or a cation. One this close to a heavy atom can lie inside its core. In a void with almost no density the function is unreliable. Those over 0.5 Å beyond the nearest atom's covalent radius aren't listed. This is the highest beside each site.

| Nearest site | ELF | Fractional position | Distance (Å) | Next nearest | Its distance (Å) |
| --- | --- | --- | --- | --- | --- |
| Ba10 | 0.92 | 0.146 0.500 0.898 | 0.86 | Cl11 | 2.65 |
| Ba8 | 0.92 | 0.104 0.083 0.713 | 0.85 | Cl13 | 2.74 |
| Ba7 | 0.92 | 0.646 0.319 0.333 | 0.87 | Cl24 | 3.04 |
| Ba11 | 0.91 | 0.146 0.597 0.278 | 0.83 | Cl8 | 2.99 |
| Ba3 | 0.91 | 0.771 0.819 0.759 | 0.88 | Cl13 | 2.92 |
| Ba5 | 0.91 | 0.604 0.569 0.093 | 0.81 | Cl9 | 2.70 |
| Ba2 | 0.91 | 0.562 0.861 0.204 | 0.83 | Cl1 | 2.75 |
| Ba4 | 0.91 | 0.104 0.125 0.361 | 0.83 | Cl17 | 2.52 |
| Ba12 | 0.91 | 0.833 0.389 0.648 | 0.79 | Cl21 | 2.72 |
| Ba6 | 0.91 | 0.979 0.250 0.111 | 0.82 | Cl9 | 2.67 |
| Ba9 | 0.91 | 0.104 0.792 0.000 | 0.85 | Cl3 | 2.69 |
| Ba1 | 0.91 | 0.521 0.181 0.917 | 0.84 | Cl12 | 2.69 |
| Cl2 | 0.90 | 0.521 0.597 0.713 | 0.81 | Mg3 | 2.92 |
| Cl17 | 0.90 | 0.083 0.403 0.324 | 0.83 | Ba11 | 2.53 |
| Cl7 | 0.90 | 0.208 0.819 0.713 | 0.74 | Mg1 | 2.71 |
| Cl8 | 0.89 | 0.354 0.806 0.315 | 0.75 | Mg2 | 2.71 |
| Cl1 | 0.89 | 0.854 0.778 0.324 | 0.80 | Mg4 | 2.75 |
| Cl15 | 0.89 | 0.688 0.139 0.694 | 0.79 | Ba12 | 2.73 |
| Cl24 | 0.89 | 0.521 0.625 0.278 | 0.81 | Mg6 | 2.93 |
| Cl18 | 0.89 | 0.021 0.597 0.676 | 0.79 | Mg3 | 2.67 |
| Cl10 | 0.89 | 0.750 0.083 0.231 | 0.80 | Ba2 | 2.52 |
| Cl9 | 0.89 | 0.896 0.375 0.167 | 0.80 | Ba6 | 2.31 |
| Cl14 | 0.89 | 0.271 0.389 0.157 | 0.78 | Ba6 | 2.39 |
| Cl21 | 0.89 | 0.854 0.264 0.824 | 0.79 | Ba1 | 2.29 |
| Cl12 | 0.89 | 0.333 0.972 0.898 | 0.78 | Ba9 | 2.34 |
| Cl23 | 0.89 | 0.354 0.361 0.787 | 0.79 | Ba10 | 2.37 |
| Cl13 | 0.89 | 0.958 0.958 0.880 | 0.75 | Ba9 | 2.39 |
| Cl16 | 0.89 | 0.396 0.083 0.222 | 0.75 | Ba2 | 2.35 |
| Cl6 | 0.89 | 0.271 0.708 0.157 | 0.81 | Ba11 | 2.46 |
| Cl19 | 0.89 | 0.292 0.014 0.028 | 0.78 | Ba9 | 2.43 |
| Cl20 | 0.89 | 0.312 0.722 0.926 | 0.78 | Ba9 | 2.43 |
| Mg5 | 0.89 | 0.875 0.139 0.537 | 1.27 | As6 | 1.37 |
| Cl22 | 0.89 | 0.917 0.097 0.065 | 0.77 | Ba6 | 2.44 |
| Cl4 | 0.89 | 0.812 0.417 0.000 | 0.78 | Ba5 | 2.40 |
| Cl5 | 0.89 | 0.958 0.722 0.917 | 0.76 | Ba9 | 2.51 |
| Cl3 | 0.89 | 0.917 0.778 0.093 | 0.79 | Ba9 | 2.38 |
| Cl11 | 0.88 | 0.438 0.417 0.991 | 0.76 | Ba5 | 2.45 |
| Be1 | 0.88 | 0.042 0.306 0.500 | 0.95 | As6 | 1.37 |
| Mg3 | 0.87 | 0.854 0.764 0.574 | 1.21 | As1 | 1.43 |
| Be2 | 0.86 | 0.208 0.181 0.537 | 0.90 | As6 | 1.35 |
| As3 | 0.86 | 0.542 0.444 0.454 | 1.35 | Mg6 | 1.37 |
| Mg2 | 0.86 | 0.062 0.639 0.435 | 1.32 | As5 | 1.44 |
| Mg6 | 0.86 | 0.792 0.542 0.435 | 1.32 | As5 | 1.39 |
| Mg7 | 0.86 | 0.333 0.431 0.556 | 1.29 | As3 | 1.43 |
| Mg1 | 0.85 | 0.104 0.889 0.556 | 1.29 | As1 | 1.37 |
| As5 | 0.83 | 0.854 0.583 0.537 | 1.40 | Mg3 | 1.42 |
| Mg4 | 0.83 | 0.542 0.778 0.463 | 1.29 | As2 | 1.35 |
| As6 | 0.83 | 0.000 0.222 0.620 | 1.31 | Ba8 | 2.53 |
| As2 | 0.83 | 0.375 0.792 0.556 | 1.36 | Mg1 | 1.38 |
| As4 | 0.82 | 0.562 0.972 0.426 | 1.34 | Mg4 | 1.39 |

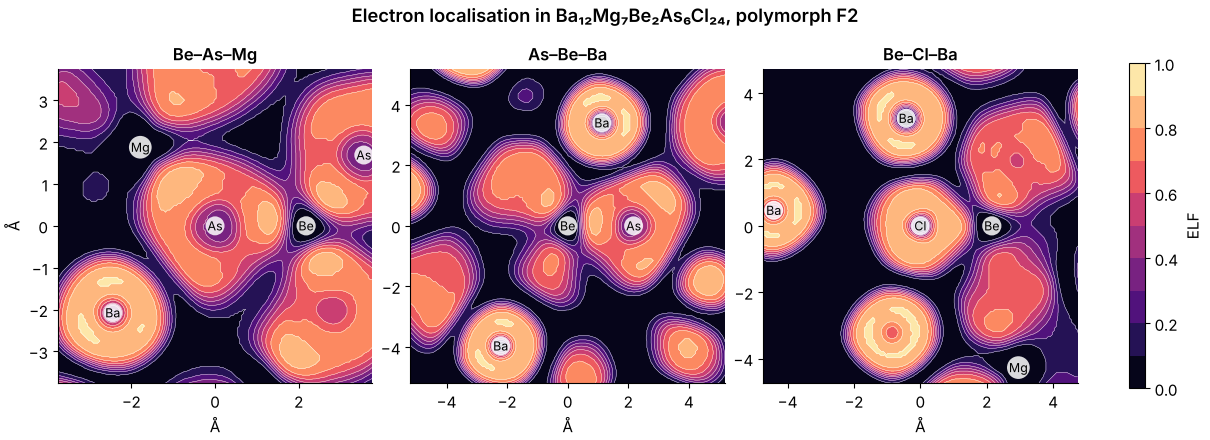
The electron localisation function of the valence electrons in planes through Be–As–Mg, As–Be–Ba and Be–Cl–Ba. Atoms within 0.35 Å of a plane are labelled, and values inside their cores mean nothing. Any specks or ragged edges where the density is low are numerical noise.

VASP averages an electron's electrostatic energy in the smooth density over a small sphere round each nucleus. Between atoms of one element, a lower energy tends to bind the core electrons more tightly. It isn't a core level, which also feels exchange and correlation, and the true shape of the atom's own shells inside its sphere. So calculated core levels can split by more or less. These are VASP's values in eV, with the atoms in order of atomic number.

```
 average (electrostatic) potential at core
       1 -36.8534       2 -36.6032       3 -41.3797       4 -41.3507       5 -41.4561
       6 -41.2925       7 -41.1393       8 -41.1121       9 -41.0914      10-150.8070
      11-150.7511      12-150.6955      13-150.6497      14-150.6761      15-150.5767
      16-150.7825      17-150.8507      18-150.4758      19-150.5114      20-150.7020
      21-150.6595      22-150.6692      23-150.4155      24-150.9975      25-150.6927
      26-150.9932      27-150.6871      28-150.5123      29-150.7395      30-150.6503
      31-150.6401      32-150.6468      33-150.6350      34 -36.6084      35 -36.5370
      36 -36.4978      37 -36.6208      38 -36.6794      39 -36.2726      40 -89.6738
      41 -89.7992      42 -90.0786      43 -89.5751      44 -89.7585      45 -89.5376
      46 -89.7143      47 -89.6876      48 -89.7438      49 -89.8614      50 -90.1739
      51 -89.5701
```

| Site | Energy at the core (eV) | Below the element's mean (eV) | Madelung potential of the Bader charges (V) | Of the nominal charges (V) |
| --- | --- | --- | --- | --- |
| Ba1 | -89.674 | -0.09 | -12.63 | -15.26 |
| Ba2 | -89.799 | +0.03 | -12.73 | -15.18 |
| Ba3 | -90.079 | +0.31 | -11.81 | -14.29 |
| Ba4 | -89.575 | -0.19 | -10.01 | -13.59 |
| Ba5 | -89.758 | -0.01 | -12.77 | -15.38 |
| Ba6 | -89.538 | -0.23 | -12.81 | -15.47 |
| Ba7 | -89.714 | -0.05 | -11.52 | -14.64 |
| Ba8 | -89.688 | -0.08 | -11.05 | -14.08 |
| Ba9 | -89.744 | -0.02 | -12.63 | -15.23 |
| Ba10 | -89.861 | +0.10 | -12.52 | -15.00 |
| Ba11 | -90.174 | +0.41 | -11.83 | -14.30 |
| Ba12 | -89.570 | -0.19 | -10.60 | -14.44 |
| Mg1 | -41.380 | +0.12 | -13.39 | -17.89 |
| Mg2 | -41.351 | +0.09 | -12.69 | -16.87 |
| Mg3 | -41.456 | +0.20 | -13.21 | -17.48 |
| Mg4 | -41.292 | +0.03 | -13.61 | -17.95 |
| Mg5 | -41.139 | -0.12 | -14.08 | -19.21 |
| Mg6 | -41.112 | -0.15 | -14.03 | -18.68 |
| Mg7 | -41.091 | -0.17 | -13.39 | -17.90 |
| Be1 | -36.853 | +0.13 | -15.83 | -21.52 |
| Be2 | -36.603 | -0.13 | -16.54 | -23.26 |
| As1 | -36.608 | +0.07 | +20.43 | +26.12 |
| As2 | -36.537 | 0.00 | +21.71 | +27.31 |
| As3 | -36.498 | -0.04 | +20.46 | +26.24 |
| As4 | -36.621 | +0.08 | +20.07 | +25.82 |
| As5 | -36.679 | +0.14 | +20.92 | +26.69 |
| As6 | -36.273 | -0.26 | +19.55 | +25.62 |
| Cl1 | -150.807 | +0.12 | +8.05 | +9.76 |
| Cl2 | -150.751 | +0.07 | +7.24 | +8.84 |
| Cl3 | -150.696 | +0.01 | +5.92 | +7.66 |
| Cl4 | -150.650 | -0.03 | +5.96 | +7.67 |
| Cl5 | -150.676 | -0.01 | +6.02 | +7.69 |
| Cl6 | -150.577 | -0.11 | +5.76 | +7.45 |
| Cl7 | -150.782 | +0.10 | +7.50 | +8.95 |
| Cl8 | -150.851 | +0.17 | +7.86 | +9.60 |
| Cl9 | -150.476 | -0.21 | +5.71 | +7.48 |
| Cl10 | -150.511 | -0.17 | +6.08 | +7.91 |
| Cl11 | -150.702 | +0.02 | +6.05 | +7.78 |
| Cl12 | -150.660 | -0.02 | +6.11 | +7.97 |
| Cl13 | -150.669 | -0.01 | +6.16 | +7.92 |
| Cl14 | -150.416 | -0.27 | +5.55 | +7.29 |
| Cl15 | -150.998 | +0.31 | +8.09 | +9.51 |
| Cl16 | -150.693 | +0.01 | +6.19 | +8.13 |
| Cl17 | -150.993 | +0.31 | +8.40 | +9.68 |
| Cl18 | -150.687 | 0.00 | +7.92 | +9.46 |
| Cl19 | -150.512 | -0.17 | +5.82 | +7.50 |
| Cl20 | -150.739 | +0.06 | +6.00 | +7.72 |
| Cl21 | -150.650 | -0.03 | +6.33 | +8.22 |
| Cl22 | -150.640 | -0.04 | +5.94 | +7.65 |
| Cl23 | -150.647 | -0.04 | +6.41 | +8.27 |
| Cl24 | -150.635 | -0.05 | +7.25 | +8.77 |

The Madelung potentials are Ewald sums over point charges at the other nuclei. A higher one binds electrons more tightly, but it leaves out the atom's own charge and the shapes of its neighbours, so it need not follow small shifts. Their energy, E = ½ Σ qV, is -8.17 eV per atom with the Bader charges and -13.41 with the nominal ones.

## Thermal expansion and heat capacity of polymorph F2

The phonons here are calculated in the learned interatomic potential that was used for the structure search.

A harmonic crystal doesn't expand. A real one does because its frequencies change with strain, so that straining it can lower the phonons' free energy at the cost of some elastic energy. Two routes are taken. The first expands to first order about the static structure, which gives every direction. The second finds the least of the free energy over several volumes, which also gives the bulk modulus against temperature, but it keeps the static shape of the cell at each volume. Neither includes the change of frequency that the phonons' own amplitudes bring.

Polymorph F2's values are those of ordering F2-1 (P1, 51 atoms) alone. It stands for 100% of the weight at 300 K, which is its own and that of any other orderings that weren't calculated and are assigned to it. It is periodic, so disorder among the sites isn't included.

### Polymorph F2

The ordering (P1, 51 atoms) was taken from DFT and relaxed again in the learned potential, since phonons need a structure at rest in the forces that are used. Its volume went from 28.584 to 28.385 Å³ per atom, a change of −0.7%, and the furthest that an atom moved within the cell was 0.072 Å. The conventional cell is then a = 7.188, b = 11.740 and c = 17.368 Å, with α = 82.6°, β = 84.8° and γ = 89.1°.

The force constants come from moving each of the 51 atoms of the primitive cell by ±0.02 Å along three axes, in a supercell of 1428 atoms whose shortest repeat is 36.4 Å. On a mesh of 10×6×4 wave vectors, which avoids Γ, the frequencies reach 17.77 THz and average 4.72 THz. The lowest is 0.21 THz, so none is imaginary.

The mesh's modes are spread as follows, per atom of the crystal. Each mode is divided among the elements by their shares of its kinetic energy.

| Frequency (THz) | All | Be | Mg | Cl | As | Ba |
| --- | --- | --- | --- | --- | --- | --- |
| 0.00 to 0.59 | 0.0082 | 0.0000 | 0.0004 | 0.0023 | 0.0010 | 0.0044 |
| 0.59 to 1.18 | 0.0990 | 0.0003 | 0.0036 | 0.0291 | 0.0104 | 0.0556 |
| 1.18 to 1.78 | 0.2559 | 0.0005 | 0.0066 | 0.0580 | 0.0213 | 0.1695 |
| 1.78 to 2.37 | 0.2592 | 0.0005 | 0.0096 | 0.0554 | 0.0320 | 0.1616 |
| 2.37 to 2.96 | 0.2495 | 0.0010 | 0.0122 | 0.0772 | 0.0434 | 0.1157 |
| 2.96 to 3.55 | 0.2735 | 0.0009 | 0.0121 | 0.1279 | 0.0395 | 0.0930 |
| 3.55 to 4.15 | 0.3049 | 0.0008 | 0.0136 | 0.2134 | 0.0438 | 0.0333 |
| 4.15 to 4.74 | 0.3252 | 0.0006 | 0.0148 | 0.2466 | 0.0373 | 0.0259 |
| 4.74 to 5.33 | 0.3147 | 0.0006 | 0.0145 | 0.2567 | 0.0226 | 0.0202 |
| 5.33 to 5.92 | 0.2482 | 0.0006 | 0.0184 | 0.1932 | 0.0199 | 0.0161 |
| 5.92 to 6.52 | 0.1605 | 0.0008 | 0.0338 | 0.0999 | 0.0177 | 0.0083 |
| 6.52 to 7.11 | 0.0547 | 0.0004 | 0.0324 | 0.0073 | 0.0142 | 0.0005 |
| 7.11 to 7.70 | 0.0544 | 0.0007 | 0.0359 | 0.0057 | 0.0119 | 0.0002 |
| 7.70 to 8.29 | 0.0392 | 0.0012 | 0.0252 | 0.0037 | 0.0089 | 0.0002 |
| 8.29 to 8.89 | 0.0538 | 0.0020 | 0.0386 | 0.0035 | 0.0094 | 0.0002 |
| 8.89 to 9.48 | 0.0443 | 0.0062 | 0.0281 | 0.0038 | 0.0059 | 0.0002 |
| 9.48 to 10.07 | 0.0709 | 0.0112 | 0.0449 | 0.0092 | 0.0054 | 0.0003 |
| 10.07 to 10.66 | 0.0467 | 0.0022 | 0.0344 | 0.0075 | 0.0025 | 0.0001 |
| 10.66 to 11.26 | 0.0392 | 0.0123 | 0.0195 | 0.0063 | 0.0010 | 0.0001 |
| 11.26 to 11.85 | 0.0155 | 0.0034 | 0.0086 | 0.0029 | 0.0006 | 0.0000 |
| 11.85 to 12.44 | 0.0041 | 0.0008 | 0.0024 | 0.0008 | 0.0002 | 0.0000 |
| 12.44 to 13.03 | 0.0196 | 0.0163 | 0.0017 | 0.0013 | 0.0002 | 0.0001 |
| 13.63 to 14.22 | 0.0060 | 0.0057 | 0.0001 | 0.0000 | 0.0003 | 0.0000 |
| 14.22 to 14.81 | 0.0136 | 0.0126 | 0.0002 | 0.0001 | 0.0006 | 0.0000 |
| 16.00 to 16.59 | 0.0196 | 0.0178 | 0.0001 | 0.0000 | 0.0016 | 0.0000 |
| 17.18 to 17.77 | 0.0196 | 0.0182 | 0.0001 | 0.0000 | 0.0013 | 0.0000 |

#### Heat capacity and entropy

With x = hν/kT, a mode adds k·x²eˣ/(eˣ − 1)² to the heat capacity, k[x/(eˣ − 1) − ln(1 − e⁻ˣ)] to the entropy, and hν/2 + kT ln(1 − e⁻ˣ) to the free energy. These are averaged over the mesh, and given per atom. The mean square frequency is 31.00 THz², which corresponds to a Debye temperature of (h/k)·√(5⟨ν²⟩/3) = 345 K.

| T (K) | Free energy (meV) | Energy (meV) | Entropy (k) | Cv (k) | Cv (J/(g K)) |
| --- | --- | --- | --- | --- | --- |
| 0 | 29.29 | 29.29 | 0.0000 | 0.0000 | 0.0000 |
| 30 | 29.11 | 29.74 | 0.2454 | 0.5185 | 0.0701 |
| 40 | 28.82 | 30.32 | 0.4348 | 0.8118 | 0.1097 |
| 50 | 28.35 | 31.14 | 0.6464 | 1.0918 | 0.1476 |
| 75 | 26.36 | 34.13 | 1.2022 | 1.6520 | 0.2233 |
| 100 | 23.19 | 38.12 | 1.7321 | 2.0234 | 0.2736 |
| 125 | 18.93 | 42.76 | 2.2119 | 2.2693 | 0.3068 |
| 150 | 13.70 | 47.84 | 2.6414 | 2.4371 | 0.3295 |
| 200 | 0.69 | 58.83 | 3.3735 | 2.6413 | 0.3571 |
| 250 | −15.19 | 70.47 | 3.9762 | 2.7541 | 0.3723 |
| 300 | −33.44 | 82.50 | 4.4848 | 2.8220 | 0.3815 |
| 350 | −53.73 | 94.76 | 4.9233 | 2.8657 | 0.3874 |
| 400 | −75.79 | 107.17 | 5.3080 | 2.8953 | 0.3914 |
| 450 | −99.41 | 119.69 | 5.6503 | 2.9162 | 0.3943 |
| 500 | −124.43 | 132.29 | 5.9584 | 2.9315 | 0.3963 |
| 600 | −178.16 | 157.65 | 6.4949 | 2.9518 | 0.3991 |
| 700 | −236.14 | 183.15 | 6.9509 | 2.9644 | 0.4008 |
| 800 | −297.78 | 208.73 | 7.3473 | 2.9726 | 0.4019 |
| 900 | −362.64 | 234.37 | 7.6978 | 2.9783 | 0.4027 |
| 1000 | −430.35 | 260.05 | 8.0118 | 2.9823 | 0.4032 |

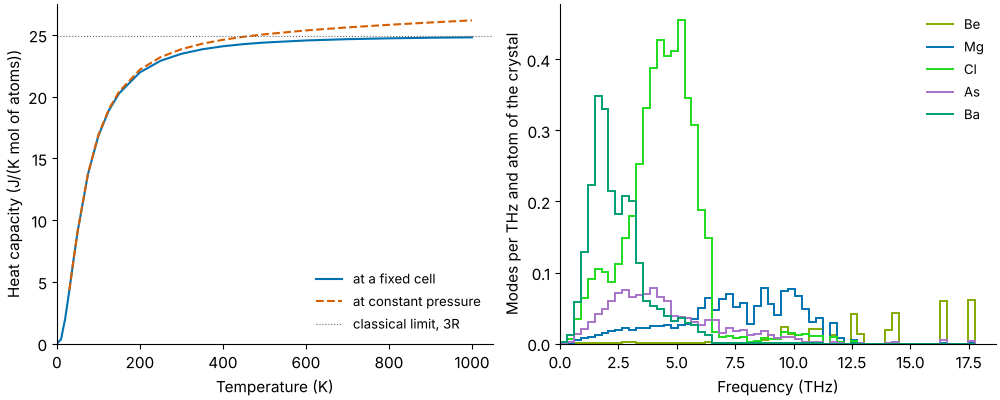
The lattice's heat capacity in F2 (left), and the density of the phonons from which it comes, divided among the elements by their shares of each mode's kinetic energy (right).

#### Stiffness

The cell was strained by ±0.6% in each of the six Voigt directions, with shears as engineering strains, and its atoms were relaxed each time. x, y and z are the Cartesian axes in which the conventional cell's unit vectors are a = (1.000, −0.001, −0.001), b = (0.016, 1.000, −0.001), c = (0.091, 0.128, 0.988). Stresses are in GPa, and positive in tension.

| Strain | xx | yy | zz | yz | xz | xy | Energy (meV/atom) | Largest shift (Å) |
| --- | --- | --- | --- | --- | --- | --- | --- | --- |
| +xx | 0.316 | 0.106 | 0.092 | 0.000 | −0.001 | 0.002 | 0.170 | 0.028 |
| −xx | −0.319 | −0.109 | −0.090 | −0.002 | 0.000 | −0.002 | 0.171 | 0.032 |
| +yy | 0.104 | 0.365 | 0.104 | 0.014 | −0.005 | 0.009 | 0.197 | 0.048 |
| −yy | −0.109 | −0.375 | −0.107 | −0.015 | 0.004 | −0.010 | 0.201 | 0.051 |
| +zz | 0.092 | 0.106 | 0.243 | 0.024 | 0.015 | −0.007 | 0.129 | 0.079 |
| −zz | −0.091 | −0.107 | −0.247 | −0.024 | −0.016 | 0.008 | 0.130 | 0.082 |
| +yz | 0.002 | 0.014 | 0.025 | 0.084 | −0.001 | −0.017 | 0.044 | 0.013 |
| −yz | −0.003 | −0.015 | −0.025 | −0.084 | 0.001 | 0.016 | 0.047 | 0.012 |
| +xz | −0.001 | −0.004 | 0.016 | −0.001 | 0.069 | −0.006 | 0.039 | 0.030 |
| −xz | 0.001 | 0.004 | −0.016 | 0.001 | −0.070 | 0.006 | 0.039 | 0.030 |
| +xy | 0.003 | 0.010 | −0.007 | −0.017 | −0.006 | 0.099 | 0.053 | 0.018 |
| −xy | −0.004 | −0.011 | 0.006 | 0.016 | 0.006 | −0.099 | 0.055 | 0.018 |

Each column of the stiffness is the difference between two such stresses over 0.012. So C₁₁ = (0.316 − (−0.319))/0.012 = 52.9 GPa. Making the matrix symmetric and giving it the relaxed structure's symmetry changes no entry by more than 0.2 GPa.

| C (GPa) | xx | yy | zz | yz | xz | xy |
| --- | --- | --- | --- | --- | --- | --- |
| xx | 52.9 | 17.9 | 15.2 | 0.3 | −0.2 | 0.5 |
| yy | 17.9 | 61.7 | 17.7 | 2.4 | −0.7 | 1.6 |
| zz | 15.2 | 17.7 | 40.8 | 4.1 | 2.6 | −1.1 |
| yz | 0.3 | 2.4 | 4.1 | 14.0 | −0.2 | −2.8 |
| xz | −0.2 | −0.7 | 2.6 | −0.2 | 11.5 | −1.0 |
| xy | 0.5 | 1.6 | −1.1 | −2.8 | −1.0 | 16.5 |

Its least eigenvalue is 10.5 GPa, so it resists every strain. Its inverse is the compliance S, and one over the sum of S's upper left nine entries is the static bulk modulus under even pressure, 27.0 GPa.

#### Grüneisen parameters

The force constants were calculated again in each of the twelve strained cells. A mode with eigenvector e and angular frequency ω then has γᵢ = −⟨e|∂D/∂εᵢ|e⟩/(2ω²) = −∂ln ω/∂εᵢ, where D is the dynamical matrix, and its volume parameter is the mean of γ along x, y and z. The optical modes at Γ are these. Modes within 0.005 THz share their mean. No separate long-range electric term is added to the phonons, so the splitting of longitudinal from transverse optical modes is missing at Γ and rough near it.

| Mode | THz | Mostly | γ xx | γ yy | γ zz | γ volume |
| --- | --- | --- | --- | --- | --- | --- |
| 4 | 0.85 | Ba 41% | −1.51 | −0.39 | −5.35 | −2.41 |
| 5 | 0.94 | Ba 45% | −0.35 | 1.17 | −1.86 | −0.35 |
| 6 | 1.04 | Ba 71% | −0.95 | −0.85 | −2.46 | −1.42 |
| 7 | 1.15 | Ba 68% | 1.15 | 1.55 | 0.78 | 1.16 |
| 8 | 1.22 | Cl 49% | −0.86 | 0.20 | −5.03 | −1.90 |
| 9 | 1.34 | Ba 54% | 0.11 | −0.14 | 0.13 | 0.03 |
| 10 | 1.39 | Ba 75% | 1.00 | 0.77 | 0.73 | 0.84 |
| 11 | 1.48 | Ba 49% | 1.94 | 1.00 | −0.15 | 0.93 |
| 12 | 1.51 | Ba 65% | −2.13 | −0.18 | −3.78 | −2.03 |
| 13 | 1.51 | Ba 65% | −2.13 | −0.18 | −3.78 | −2.03 |
| 14 | 1.58 | Ba 66% | 1.23 | 0.73 | 1.31 | 1.09 |
| 15 | 1.65 | Ba 63% | 1.95 | 0.44 | 1.50 | 1.30 |
| 16 | 1.70 | Ba 65% | 0.03 | 0.54 | −0.84 | −0.09 |
| 17 | 1.72 | Ba 58% | 1.39 | 0.56 | 1.10 | 1.02 |
| 18 | 1.74 | Ba 64% | −0.19 | 0.84 | −2.23 | −0.52 |
| 19 | 1.79 | Ba 79% | 2.20 | 2.42 | 1.49 | 2.04 |
| 20 | 1.83 | Ba 65% | 1.19 | 2.04 | 1.17 | 1.47 |
| 21 | 1.85 | Ba 80% | 1.25 | 1.44 | 1.70 | 1.46 |
| 22 | 1.88 | Ba 74% | 0.37 | 0.92 | −0.48 | 0.27 |
| 23 | 1.90 | Ba 67% | 1.22 | 1.70 | 0.68 | 1.20 |
| 24 | 1.96 | Ba 76% | 0.91 | 1.04 | −0.10 | 0.62 |
| 25 | 1.99 | Ba 67% | 0.68 | 0.99 | 1.07 | 0.91 |
| 26 | 2.02 | Ba 57% | 1.94 | 1.65 | 1.54 | 1.71 |
| 27 | 2.10 | Ba 63% | 0.87 | 1.08 | 1.09 | 1.01 |
| 28 | 2.14 | Ba 36% | 0.41 | 1.19 | 1.16 | 0.92 |
| 29 | 2.18 | Ba 68% | 0.64 | 1.48 | 0.81 | 0.98 |
| 30 | 2.20 | Ba 75% | 1.01 | 2.10 | 1.86 | 1.66 |
| 31 | 2.24 | Ba 56% | 0.43 | 0.89 | 0.98 | 0.77 |
| 32 | 2.33 | Ba 72% | 0.74 | 1.14 | 0.59 | 0.82 |
| 33 | 2.34 | Ba 56% | 1.30 | 0.97 | 1.72 | 1.33 |
| 34 | 2.43 | Ba 55% | 0.75 | 1.32 | 1.06 | 1.04 |
| 35 | 2.46 | Ba 58% | 1.52 | 1.94 | 0.80 | 1.42 |
| 36 | 2.54 | Ba 44% | 1.17 | 1.99 | 1.27 | 1.47 |
| 37 | 2.56 | Ba 44% | 1.10 | 1.42 | 1.43 | 1.32 |
| 38 | 2.63 | Ba 58% | 1.41 | 1.44 | 1.29 | 1.38 |
| 39 | 2.66 | Cl 48% | 0.50 | 2.13 | 0.77 | 1.13 |
| 40 | 2.71 | Ba 41% | 0.65 | 1.65 | 1.24 | 1.18 |
| 41 | 2.79 | Cl 49% | 1.26 | 2.30 | 1.99 | 1.85 |
| 42 | 2.88 | Cl 44% | 1.09 | 1.48 | 0.81 | 1.13 |
| 43 | 2.89 | Ba 45% | 1.15 | 2.10 | 1.04 | 1.43 |
| 44 | 2.93 | Ba 53% | 1.58 | 1.55 | 1.85 | 1.66 |
| 45 | 2.95 | Ba 47% | 1.48 | 1.86 | 1.59 | 1.64 |
| 46 | 2.98 | Cl 53% | 1.12 | 1.63 | 1.57 | 1.44 |
| 47 | 3.02 | Ba 66% | 1.40 | 1.90 | 1.16 | 1.49 |
| 48 | 3.04 | Cl 48% | 1.21 | 1.85 | 0.93 | 1.33 |
| 49 | 3.08 | Cl 56% | 1.69 | 3.17 | 1.84 | 2.23 |
| 50 | 3.17 | Cl 60% | 1.75 | 2.20 | 2.04 | 1.99 |
| 51 | 3.18 | Ba 62% | 0.94 | 1.25 | 1.02 | 1.07 |
| 52 | 3.23 | Cl 50% | 1.34 | 1.94 | 1.76 | 1.68 |
| 53 | 3.25 | Cl 48% | 1.25 | 2.18 | 1.27 | 1.57 |
| 54 | 3.27 | Cl 61% | 1.14 | 2.21 | 1.57 | 1.64 |
| 55 | 3.33 | Cl 65% | 1.70 | 2.41 | 2.26 | 2.12 |
| 56 | 3.36 | Cl 68% | 1.96 | 2.32 | 1.70 | 1.99 |
| 57 | 3.39 | Cl 55% | 1.25 | 1.75 | 1.29 | 1.43 |
| 58 | 3.45 | Cl 52% | 1.13 | 2.12 | 1.77 | 1.67 |
| 59 | 3.49 | As 43% | 0.67 | 1.38 | 0.77 | 0.94 |
| 60 | 3.51 | Cl 70% | 1.41 | 1.97 | 1.76 | 1.71 |
| 61 | 3.53 | Cl 75% | 1.43 | 2.54 | 1.58 | 1.85 |
| 62 | 3.56 | Cl 80% | 1.34 | 1.85 | 2.01 | 1.73 |
| 63 | 3.63 | Cl 71% | 1.51 | 2.48 | 2.01 | 2.00 |
| 64 | 3.71 | Cl 59% | 0.84 | 1.08 | 0.88 | 0.94 |
| 65 | 3.73 | Cl 83% | 1.48 | 1.82 | 1.38 | 1.56 |
| 66 | 3.75 | Cl 77% | 1.06 | 1.58 | 0.91 | 1.19 |
| 67 | 3.78 | Cl 64% | 1.19 | 1.73 | 1.29 | 1.41 |
| 68 | 3.82 | Cl 48% | 0.89 | 1.16 | 0.80 | 0.95 |
| 69 | 3.88 | Cl 68% | 0.91 | 1.19 | 1.01 | 1.03 |
| 70 | 3.92 | Cl 66% | 0.98 | 1.19 | 1.06 | 1.07 |
| 71 | 3.96 | Cl 70% | 1.35 | 1.21 | 1.53 | 1.36 |
| 72 | 3.97 | Cl 80% | 1.62 | 2.09 | 1.63 | 1.78 |
| 73 | 3.99 | Cl 72% | 1.52 | 1.76 | 1.81 | 1.70 |
| 74 | 4.03 | Cl 74% | 1.37 | 1.63 | 1.87 | 1.62 |
| 75 | 4.10 | Cl 80% | 1.41 | 1.90 | 1.68 | 1.66 |
| 76 | 4.14 | Cl 70% | 1.11 | 1.49 | 1.38 | 1.33 |
| 77 | 4.14 | Cl 78% | 1.11 | 1.49 | 1.38 | 1.33 |
| 78 | 4.17 | Cl 60% | 1.05 | 1.56 | 1.02 | 1.21 |
| 79 | 4.23 | Cl 82% | 1.39 | 1.74 | 2.11 | 1.75 |
| 80 | 4.25 | Cl 75% | 1.22 | 1.45 | 1.30 | 1.32 |
| 81 | 4.32 | Cl 76% | 1.38 | 1.61 | 1.91 | 1.63 |
| 82 | 4.32 | Cl 84% | 1.07 | 1.86 | 1.42 | 1.45 |
| 83 | 4.38 | Cl 77% | 0.93 | 1.29 | 1.42 | 1.22 |
| 84 | 4.42 | Cl 71% | 1.05 | 1.54 | 1.09 | 1.23 |
| 85 | 4.45 | Cl 47% | 0.62 | 1.08 | 0.60 | 0.77 |
| 86 | 4.50 | Cl 61% | 1.04 | 1.45 | 1.50 | 1.33 |
| 87 | 4.52 | Cl 65% | 0.82 | 1.61 | 1.29 | 1.24 |
| 88 | 4.55 | Cl 73% | 1.08 | 1.61 | 1.43 | 1.37 |
| 89 | 4.61 | Cl 70% | 0.88 | 1.56 | 0.96 | 1.13 |
| 90 | 4.67 | Cl 72% | 1.26 | 1.29 | 1.35 | 1.30 |
| 91 | 4.73 | Cl 76% | 1.35 | 1.38 | 1.42 | 1.38 |
| 92 | 4.78 | Cl 82% | 0.98 | 1.88 | 1.00 | 1.29 |
| 93 | 4.80 | Cl 83% | 1.13 | 1.77 | 1.54 | 1.48 |
| 94 | 4.83 | Cl 86% | 0.97 | 1.89 | 1.39 | 1.42 |
| 95 | 4.87 | Cl 66% | 1.25 | 1.78 | 1.18 | 1.40 |
| 96 | 4.95 | Cl 77% | 1.03 | 1.43 | 0.77 | 1.08 |
| 97 | 4.97 | Cl 86% | 0.96 | 1.87 | 0.81 | 1.21 |
| 98 | 5.03 | Cl 63% | 0.66 | 1.23 | 0.22 | 0.70 |
| 99 | 5.04 | Cl 73% | 0.96 | 1.11 | 0.77 | 0.94 |
| 100 | 5.09 | Cl 80% | 1.24 | 1.29 | 1.24 | 1.26 |
| 101 | 5.15 | Cl 86% | 1.55 | 1.89 | 1.30 | 1.58 |
| 102 | 5.20 | Cl 89% | 1.53 | 1.71 | 1.15 | 1.47 |
| 103 | 5.22 | Cl 73% | 1.11 | 1.43 | 1.00 | 1.18 |
| 104 | 5.27 | Cl 72% | 1.20 | 0.99 | 1.16 | 1.12 |
| 105 | 5.29 | Cl 74% | 1.72 | 1.02 | 0.90 | 1.21 |
| 106 | 5.34 | Cl 86% | 1.32 | 1.28 | 1.13 | 1.24 |
| 107 | 5.36 | Cl 88% | 2.18 | 0.82 | 0.82 | 1.27 |
| 108 | 5.39 | Cl 76% | 1.43 | 1.10 | 1.07 | 1.20 |
| 109 | 5.45 | Cl 89% | 1.39 | 1.52 | 0.71 | 1.21 |
| 110 | 5.51 | Cl 81% | 1.82 | 1.12 | 0.99 | 1.31 |
| 111 | 5.56 | Cl 75% | 1.24 | 1.26 | 1.05 | 1.18 |
| 112 | 5.59 | Cl 88% | 1.81 | 0.96 | 1.05 | 1.27 |
| 113 | 5.64 | Cl 78% | 1.31 | 1.00 | 1.23 | 1.18 |
| 114 | 5.68 | Cl 82% | 1.51 | 1.19 | 1.00 | 1.23 |
| 115 | 5.73 | Cl 79% | 1.42 | 1.04 | 0.55 | 1.00 |
| 116 | 5.82 | Cl 58% | 1.29 | 0.47 | 0.51 | 0.76 |
| 117 | 5.86 | Cl 78% | 1.37 | 0.85 | 0.92 | 1.05 |
| 118 | 5.87 | Cl 85% | 1.38 | 1.10 | 0.93 | 1.13 |
| 119 | 5.92 | Cl 84% | 1.43 | 0.95 | 1.04 | 1.14 |
| 120 | 6.01 | Cl 76% | 1.12 | 0.79 | 0.83 | 0.91 |
| 121 | 6.06 | Cl 63% | 1.34 | 0.59 | 0.82 | 0.92 |
| 122 | 6.09 | Cl 85% | 1.23 | 0.69 | 0.80 | 0.91 |
| 123 | 6.19 | Cl 58% | 1.45 | 0.58 | 0.84 | 0.96 |
| 124 | 6.31 | Cl 77% | 0.71 | 0.80 | 1.31 | 0.94 |
| 125 | 6.34 | Mg 43% | 1.14 | 0.35 | 0.44 | 0.64 |
| 126 | 6.40 | Cl 54% | 0.78 | 0.63 | 0.89 | 0.77 |
| 127 | 6.42 | Cl 72% | 0.81 | 0.65 | 0.73 | 0.73 |
| 128 | 6.53 | Mg 54% | 1.32 | 0.34 | 0.13 | 0.60 |
| 129 | 6.69 | As 54% | 0.66 | 0.80 | 0.14 | 0.53 |
| 130 | 6.91 | Mg 73% | 1.13 | 0.70 | −0.39 | 0.48 |
| 131 | 7.24 | Mg 71% | 1.89 | 0.68 | 0.13 | 0.90 |
| 132 | 7.34 | Mg 60% | 1.40 | 0.48 | 0.04 | 0.64 |
| 133 | 7.54 | Mg 69% | 0.44 | 0.71 | 0.16 | 0.44 |
| 134 | 7.73 | Mg 66% | 0.86 | 0.64 | −0.07 | 0.48 |
| 135 | 7.88 | Mg 65% | 1.46 | 0.82 | 0.41 | 0.90 |
| 136 | 8.33 | Mg 71% | 1.61 | 0.56 | 0.01 | 0.72 |
| 137 | 8.55 | Mg 73% | 0.81 | 0.82 | 0.54 | 0.72 |
| 138 | 8.82 | Mg 74% | 1.04 | 0.86 | 0.41 | 0.77 |
| 139 | 9.04 | Mg 57% | 0.49 | 0.55 | 0.62 | 0.56 |
| 140 | 9.15 | Mg 69% | 1.04 | 0.96 | 0.96 | 0.99 |
| 141 | 9.56 | Mg 69% | 0.29 | 0.89 | 0.58 | 0.58 |
| 142 | 9.68 | Mg 74% | 0.62 | 0.30 | 1.71 | 0.88 |
| 143 | 9.77 | Mg 47% | −0.11 | 0.36 | 0.04 | 0.10 |
| 144 | 10.05 | Mg 74% | 0.53 | 0.52 | 1.40 | 0.82 |
| 145 | 10.22 | Mg 62% | 0.00 | 0.37 | 0.13 | 0.17 |
| 146 | 10.60 | Mg 74% | 0.64 | 0.39 | 1.09 | 0.71 |
| 147 | 10.88 | Be 64% | 0.96 | 0.20 | −0.06 | 0.37 |
| 148 | 11.11 | Mg 73% | 0.58 | 0.51 | 0.84 | 0.64 |
| 149 | 11.87 | Mg 59% | 0.36 | 0.49 | 0.28 | 0.38 |
| 150 | 12.79 | Be 81% | 0.29 | −0.17 | 1.74 | 0.62 |
| 151 | 14.13 | Be 94% | 0.32 | 2.29 | 0.36 | 0.99 |
| 152 | 16.31 | Be 91% | 0.58 | 1.03 | 0.26 | 0.62 |
| 153 | 17.61 | Be 93% | 0.59 | 1.10 | 0.55 | 0.75 |

Over the whole mesh, with the branches numbered by frequency at each wave vector:

| Branch | Range (THz) | Mean γ | Its standard deviation | Heat capacity at 300 K (k) | Mostly |
| --- | --- | --- | --- | --- | --- |
| 1 | 0.21 to 0.84 | −1.15 | 0.86 | 0.999 | Ba 48% |
| 2 | 0.25 to 1.07 | −0.60 | 1.03 | 0.999 | Ba 59% |
| 3 | 0.40 to 1.11 | −0.98 | 1.03 | 0.998 | Ba 58% |
| 4 | 0.66 to 1.21 | −0.05 | 0.79 | 0.998 | Ba 58% |
| 5 | 0.79 to 1.25 | −0.30 | 0.96 | 0.997 | Ba 59% |
| 6 | 1.03 to 1.31 | −0.10 | 0.83 | 0.997 | Ba 58% |
| 7 | 1.10 to 1.34 | 0.11 | 0.73 | 0.997 | Ba 62% |
| 8 | 1.19 to 1.37 | 0.20 | 0.85 | 0.996 | Ba 61% |
| 9 | 1.25 to 1.43 | 0.40 | 0.59 | 0.996 | Ba 63% |
| 10 | 1.32 to 1.46 | 0.44 | 0.76 | 0.996 | Ba 64% |
| 11 | 1.39 to 1.50 | 0.44 | 0.61 | 0.995 | Ba 65% |
| 12 | 1.43 to 1.56 | 0.65 | 0.59 | 0.995 | Ba 66% |
| 13 | 1.49 to 1.60 | 0.64 | 0.66 | 0.995 | Ba 67% |
| 14 | 1.54 to 1.64 | 0.83 | 0.63 | 0.995 | Ba 67% |
| 15 | 1.58 to 1.67 | 0.77 | 0.56 | 0.994 | Ba 69% |
| 16 | 1.62 to 1.71 | 0.91 | 0.43 | 0.994 | Ba 69% |
| 17 | 1.64 to 1.75 | 0.96 | 0.38 | 0.994 | Ba 71% |
| 18 | 1.68 to 1.80 | 0.90 | 0.44 | 0.994 | Ba 71% |
| 19 | 1.71 to 1.83 | 0.90 | 0.36 | 0.993 | Ba 72% |
| 20 | 1.74 to 1.87 | 0.95 | 0.32 | 0.993 | Ba 71% |
| 21 | 1.78 to 1.90 | 0.93 | 0.32 | 0.993 | Ba 69% |
| 22 | 1.84 to 1.93 | 0.99 | 0.28 | 0.992 | Ba 68% |
| 23 | 1.88 to 1.96 | 0.88 | 0.36 | 0.992 | Ba 67% |
| 24 | 1.91 to 2.01 | 0.90 | 0.31 | 0.992 | Ba 66% |
| 25 | 1.96 to 2.05 | 0.88 | 0.35 | 0.991 | Ba 63% |
| 26 | 2.01 to 2.10 | 0.95 | 0.30 | 0.991 | Ba 59% |
| 27 | 2.04 to 2.15 | 0.98 | 0.26 | 0.991 | Ba 57% |
| 28 | 2.08 to 2.22 | 0.97 | 0.32 | 0.990 | Ba 57% |
| 29 | 2.13 to 2.32 | 1.04 | 0.28 | 0.990 | Ba 57% |
| 30 | 2.19 to 2.37 | 1.10 | 0.30 | 0.989 | Ba 59% |
| 31 | 2.24 to 2.43 | 1.07 | 0.26 | 0.989 | Ba 56% |
| 32 | 2.28 to 2.48 | 1.00 | 0.33 | 0.988 | Ba 52% |
| 33 | 2.34 to 2.51 | 1.19 | 0.40 | 0.988 | Ba 48% |
| 34 | 2.38 to 2.55 | 1.25 | 0.38 | 0.987 | Ba 46% |
| 35 | 2.45 to 2.59 | 1.28 | 0.29 | 0.987 | Ba 46% |
| 36 | 2.50 to 2.66 | 1.33 | 0.36 | 0.986 | Ba 47% |
| 37 | 2.56 to 2.70 | 1.37 | 0.28 | 0.986 | Ba 47% |
| 38 | 2.60 to 2.72 | 1.35 | 0.23 | 0.985 | Ba 49% |
| 39 | 2.66 to 2.76 | 1.41 | 0.27 | 0.984 | Ba 46% |
| 40 | 2.70 to 2.82 | 1.40 | 0.26 | 0.984 | Ba 46% |
| 41 | 2.74 to 2.84 | 1.37 | 0.23 | 0.983 | Ba 47% |
| 42 | 2.79 to 2.91 | 1.36 | 0.21 | 0.983 | Ba 47% |
| 43 | 2.81 to 2.94 | 1.35 | 0.19 | 0.982 | Ba 46% |
| 44 | 2.84 to 2.97 | 1.32 | 0.20 | 0.982 | Ba 45% |
| 45 | 2.90 to 3.02 | 1.36 | 0.19 | 0.981 | Ba 45% |
| 46 | 2.95 to 3.05 | 1.36 | 0.18 | 0.981 | Ba 44% |
| 47 | 2.98 to 3.11 | 1.42 | 0.19 | 0.980 | Ba 48% |
| 48 | 3.02 to 3.15 | 1.42 | 0.22 | 0.980 | Ba 49% |
| 49 | 3.08 to 3.19 | 1.53 | 0.33 | 0.979 | Ba 41% |
| 50 | 3.10 to 3.26 | 1.57 | 0.21 | 0.979 | Cl 43% |
| 51 | 3.14 to 3.28 | 1.47 | 0.24 | 0.978 | Cl 45% |
| 52 | 3.15 to 3.34 | 1.45 | 0.24 | 0.978 | Cl 47% |
| 53 | 3.18 to 3.40 | 1.51 | 0.26 | 0.977 | Cl 52% |
| 54 | 3.26 to 3.44 | 1.51 | 0.25 | 0.976 | Cl 53% |
| 55 | 3.33 to 3.49 | 1.51 | 0.28 | 0.976 | Cl 56% |
| 56 | 3.36 to 3.51 | 1.46 | 0.29 | 0.975 | Cl 54% |
| 57 | 3.39 to 3.55 | 1.52 | 0.21 | 0.975 | Cl 58% |
| 58 | 3.43 to 3.61 | 1.59 | 0.25 | 0.974 | Cl 61% |
| 59 | 3.46 to 3.64 | 1.60 | 0.19 | 0.973 | Cl 66% |
| 60 | 3.51 to 3.70 | 1.57 | 0.27 | 0.973 | Cl 66% |
| 61 | 3.54 to 3.73 | 1.63 | 0.27 | 0.972 | Cl 70% |
| 62 | 3.58 to 3.77 | 1.45 | 0.22 | 0.972 | Cl 68% |
| 63 | 3.63 to 3.84 | 1.52 | 0.23 | 0.971 | Cl 70% |
| 64 | 3.67 to 3.86 | 1.42 | 0.24 | 0.970 | Cl 67% |
| 65 | 3.71 to 3.90 | 1.43 | 0.19 | 0.970 | Cl 71% |
| 66 | 3.75 to 3.95 | 1.33 | 0.18 | 0.969 | Cl 69% |
| 67 | 3.79 to 4.00 | 1.37 | 0.18 | 0.968 | Cl 70% |
| 68 | 3.81 to 4.05 | 1.42 | 0.24 | 0.968 | Cl 74% |
| 69 | 3.85 to 4.10 | 1.40 | 0.17 | 0.967 | Cl 73% |
| 70 | 3.88 to 4.12 | 1.38 | 0.28 | 0.967 | Cl 72% |
| 71 | 3.94 to 4.14 | 1.38 | 0.22 | 0.966 | Cl 71% |
| 72 | 3.97 to 4.17 | 1.45 | 0.20 | 0.966 | Cl 72% |
| 73 | 4.00 to 4.21 | 1.42 | 0.16 | 0.965 | Cl 72% |
| 74 | 4.03 to 4.24 | 1.45 | 0.21 | 0.964 | Cl 72% |
| 75 | 4.11 to 4.27 | 1.43 | 0.17 | 0.964 | Cl 73% |
| 76 | 4.13 to 4.31 | 1.47 | 0.16 | 0.963 | Cl 75% |
| 77 | 4.15 to 4.34 | 1.48 | 0.15 | 0.963 | Cl 76% |
| 78 | 4.17 to 4.36 | 1.44 | 0.17 | 0.962 | Cl 76% |
| 79 | 4.22 to 4.40 | 1.45 | 0.15 | 0.961 | Cl 77% |
| 80 | 4.27 to 4.42 | 1.46 | 0.13 | 0.961 | Cl 77% |
| 81 | 4.31 to 4.45 | 1.43 | 0.14 | 0.960 | Cl 74% |
| 82 | 4.34 to 4.48 | 1.39 | 0.17 | 0.960 | Cl 74% |
| 83 | 4.37 to 4.51 | 1.38 | 0.15 | 0.959 | Cl 74% |
| 84 | 4.41 to 4.54 | 1.31 | 0.18 | 0.958 | Cl 73% |
| 85 | 4.44 to 4.57 | 1.32 | 0.17 | 0.958 | Cl 74% |
| 86 | 4.48 to 4.61 | 1.36 | 0.13 | 0.957 | Cl 76% |
| 87 | 4.51 to 4.65 | 1.33 | 0.11 | 0.956 | Cl 74% |
| 88 | 4.55 to 4.67 | 1.34 | 0.12 | 0.956 | Cl 76% |
| 89 | 4.59 to 4.71 | 1.41 | 0.12 | 0.955 | Cl 79% |
| 90 | 4.64 to 4.74 | 1.36 | 0.12 | 0.954 | Cl 78% |
| 91 | 4.70 to 4.79 | 1.37 | 0.14 | 0.953 | Cl 79% |
| 92 | 4.72 to 4.82 | 1.38 | 0.12 | 0.953 | Cl 80% |
| 93 | 4.77 to 4.85 | 1.41 | 0.11 | 0.952 | Cl 82% |
| 94 | 4.82 to 4.89 | 1.39 | 0.13 | 0.951 | Cl 82% |
| 95 | 4.85 to 4.93 | 1.32 | 0.20 | 0.950 | Cl 80% |
| 96 | 4.87 to 5.00 | 1.27 | 0.15 | 0.950 | Cl 82% |
| 97 | 4.91 to 5.04 | 1.24 | 0.15 | 0.949 | Cl 81% |
| 98 | 4.95 to 5.07 | 1.17 | 0.19 | 0.948 | Cl 78% |
| 99 | 4.98 to 5.10 | 1.29 | 0.11 | 0.947 | Cl 82% |
| 100 | 5.00 to 5.14 | 1.27 | 0.11 | 0.947 | Cl 81% |
| 101 | 5.04 to 5.18 | 1.30 | 0.13 | 0.946 | Cl 83% |
| 102 | 5.08 to 5.22 | 1.25 | 0.12 | 0.945 | Cl 82% |
| 103 | 5.11 to 5.26 | 1.26 | 0.09 | 0.945 | Cl 83% |
| 104 | 5.14 to 5.28 | 1.22 | 0.11 | 0.944 | Cl 81% |
| 105 | 5.18 to 5.32 | 1.26 | 0.10 | 0.943 | Cl 84% |
| 106 | 5.22 to 5.37 | 1.25 | 0.09 | 0.942 | Cl 83% |
| 107 | 5.25 to 5.41 | 1.18 | 0.10 | 0.942 | Cl 81% |
| 108 | 5.28 to 5.45 | 1.15 | 0.09 | 0.941 | Cl 79% |
| 109 | 5.33 to 5.49 | 1.19 | 0.11 | 0.940 | Cl 80% |
| 110 | 5.36 to 5.54 | 1.12 | 0.15 | 0.939 | Cl 76% |
| 111 | 5.42 to 5.58 | 1.18 | 0.10 | 0.938 | Cl 80% |
| 112 | 5.46 to 5.62 | 1.17 | 0.12 | 0.937 | Cl 80% |
| 113 | 5.52 to 5.69 | 1.12 | 0.09 | 0.936 | Cl 79% |
| 114 | 5.56 to 5.74 | 1.07 | 0.10 | 0.935 | Cl 76% |
| 115 | 5.60 to 5.77 | 1.03 | 0.13 | 0.934 | Cl 76% |
| 116 | 5.65 to 5.84 | 1.05 | 0.12 | 0.933 | Cl 77% |
| 117 | 5.69 to 5.90 | 1.04 | 0.09 | 0.931 | Cl 77% |
| 118 | 5.74 to 5.93 | 1.01 | 0.09 | 0.930 | Cl 79% |
| 119 | 5.79 to 5.96 | 0.98 | 0.12 | 0.929 | Cl 74% |
| 120 | 5.86 to 6.06 | 0.86 | 0.08 | 0.928 | Cl 69% |
| 121 | 5.90 to 6.12 | 0.92 | 0.13 | 0.926 | Cl 66% |
| 122 | 5.94 to 6.15 | 0.83 | 0.12 | 0.925 | Cl 65% |
| 123 | 6.06 to 6.20 | 0.83 | 0.11 | 0.923 | Cl 66% |
| 124 | 6.14 to 6.32 | 0.70 | 0.12 | 0.921 | Cl 65% |
| 125 | 6.21 to 6.36 | 0.75 | 0.17 | 0.920 | Cl 68% |
| 126 | 6.25 to 6.39 | 0.79 | 0.17 | 0.919 | Cl 68% |
| 127 | 6.32 to 6.47 | 0.69 | 0.16 | 0.917 | Cl 52% |
| 128 | 6.47 to 6.60 | 0.61 | 0.13 | 0.914 | Mg 50% |
| 129 | 6.68 to 6.84 | 0.60 | 0.08 | 0.908 | Mg 50% |
| 130 | 6.91 to 6.95 | 0.56 | 0.07 | 0.903 | Mg 74% |
| 131 | 7.04 to 7.31 | 0.78 | 0.09 | 0.897 | Mg 64% |
| 132 | 7.35 to 7.44 | 0.37 | 0.11 | 0.891 | Mg 70% |
| 133 | 7.45 to 7.66 | 0.85 | 0.12 | 0.887 | Mg 64% |
| 134 | 7.74 to 7.92 | 0.43 | 0.10 | 0.879 | Mg 65% |
| 135 | 7.89 to 8.11 | 0.72 | 0.13 | 0.873 | Mg 63% |
| 136 | 8.35 to 8.45 | 0.74 | 0.04 | 0.862 | Mg 73% |
| 137 | 8.56 to 8.74 | 0.65 | 0.17 | 0.855 | Mg 72% |
| 138 | 8.80 to 8.98 | 0.74 | 0.16 | 0.848 | Mg 70% |
| 139 | 9.04 to 9.16 | 0.75 | 0.08 | 0.840 | Mg 62% |
| 140 | 9.13 to 9.35 | 0.68 | 0.07 | 0.835 | Mg 63% |
| 141 | 9.51 to 9.69 | 0.52 | 0.10 | 0.825 | Mg 59% |
| 142 | 9.68 to 9.81 | 0.56 | 0.16 | 0.820 | Mg 60% |
| 143 | 9.78 to 9.98 | 0.56 | 0.16 | 0.815 | Mg 64% |
| 144 | 9.98 to 10.11 | 0.62 | 0.17 | 0.809 | Mg 73% |
| 145 | 10.13 to 10.28 | 0.25 | 0.21 | 0.805 | Mg 74% |
| 146 | 10.59 to 10.65 | 0.77 | 0.03 | 0.791 | Mg 73% |
| 147 | 10.87 to 10.99 | 0.47 | 0.08 | 0.781 | Mg 47% |
| 148 | 10.97 to 11.16 | 0.53 | 0.10 | 0.776 | Mg 53% |
| 149 | 11.76 to 11.88 | 0.44 | 0.03 | 0.749 | Mg 56% |
| 150 | 12.70 to 12.79 | 0.65 | 0.01 | 0.716 | Be 83% |
| 151 | 14.14 to 14.29 | 0.99 | 0.01 | 0.661 | Be 93% |
| 152 | 16.31 to 16.41 | 0.61 | 0.01 | 0.582 | Be 91% |
| 153 | 17.61 to 17.77 | 0.73 | 0.01 | 0.533 | Be 93% |

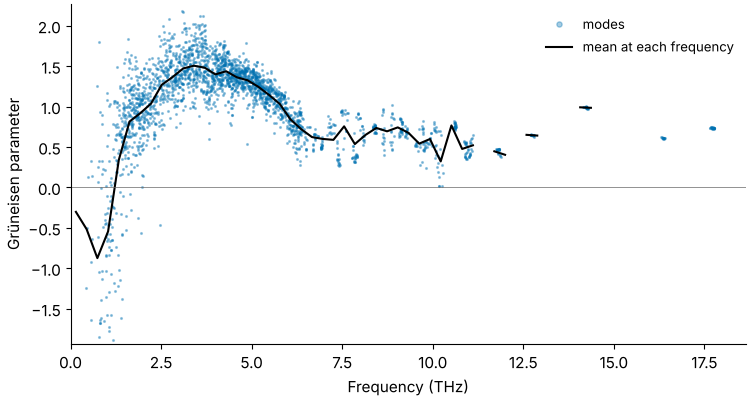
The volume Grüneisen parameters of 2,500 modes of F2 picked at random from the mesh, of which 14 lie outside the plot. A positive one softens as the crystal swells. Modes with a negative one hold 4.2% of the heat capacity at 300 K.

#### Expansion to first order

Warming at a fixed cell builds up a thermal pressure, positive in compression, whose slope with temperature is Σ c·γᵢ/V over the modes, where c is a mode's heat capacity. Letting the cell yield turns that into α = S·Σ c·γ/V. At 300 K, Cv = 2.8220 k per atom and V = 28.385 Å³ per atom, so Cv/V = 1.3726 MPa/K.

| Direction | γ, weighted by heat capacity | Thermal pressure's slope (MPa/K) | α (10⁻⁶/K) |
| --- | --- | --- | --- |
| xx | 1.063 | 1.459 | 17.73 |
| yy | 1.224 | 1.680 | 17.85 |
| zz | 0.824 | 1.131 | 12.91 |
| yz | 0.153 | 0.211 | 9.06 |
| xz | −0.025 | −0.035 | −3.93 |
| xy | 0.080 | 0.110 | 6.51 |

The first three add up to a volume coefficient of 48.5×10⁻⁶/K, and the shears are engineering strains. The tensor's principal values are 8.9, 17.9, 21.6×10⁻⁶/K. Zero-point motion alone swells the static cell by 0.57% in volume. The heat capacity at constant pressure adds T·V·α·C·α, which is 0.0452 k per atom at 300 K.

| T (K) | γ = αBV/Cv | α along a (10⁻⁶/K) | along b | along c | α volume | Volume over the static one (%) | Cp (J/(K mol of atoms)) |
| --- | --- | --- | --- | --- | --- | --- | --- |
| 30 | 0.530 | 3.03 | 3.76 | −1.05 | 4.94 | 0.576 | 4.313 |
| 40 | 0.731 | 4.81 | 5.99 | 0.70 | 10.68 | 0.584 | 6.753 |
| 50 | 0.836 | 6.59 | 8.05 | 2.63 | 16.44 | 0.597 | 9.087 |
| 75 | 0.935 | 10.33 | 11.80 | 6.54 | 27.80 | 0.654 | 13.769 |
| 100 | 0.958 | 12.83 | 13.98 | 9.01 | 34.90 | 0.733 | 16.891 |
| 125 | 0.963 | 14.43 | 15.29 | 10.57 | 39.33 | 0.826 | 18.973 |
| 150 | 0.963 | 15.49 | 16.13 | 11.61 | 42.23 | 0.928 | 20.407 |
| 200 | 0.959 | 16.71 | 17.11 | 12.84 | 45.62 | 1.149 | 22.183 |
| 250 | 0.956 | 17.35 | 17.63 | 13.50 | 47.42 | 1.382 | 23.199 |
| 300 | 0.954 | 17.73 | 17.94 | 13.89 | 48.48 | 1.622 | 23.839 |
| 350 | 0.953 | 17.96 | 18.14 | 14.14 | 49.16 | 1.866 | 24.277 |
| 400 | 0.952 | 18.11 | 18.28 | 14.31 | 49.61 | 2.113 | 24.596 |
| 450 | 0.951 | 18.22 | 18.37 | 14.43 | 49.93 | 2.362 | 24.843 |
| 500 | 0.950 | 18.30 | 18.44 | 14.51 | 50.16 | 2.612 | 25.042 |
| 600 | 0.950 | 18.41 | 18.54 | 14.62 | 50.47 | 3.115 | 25.354 |
| 700 | 0.949 | 18.47 | 18.59 | 14.69 | 50.66 | 3.621 | 25.601 |
| 800 | 0.949 | 18.51 | 18.63 | 14.74 | 50.78 | 4.128 | 25.810 |
| 900 | 0.949 | 18.54 | 18.66 | 14.77 | 50.86 | 4.636 | 25.998 |
| 1000 | 0.948 | 18.56 | 18.68 | 14.79 | 50.93 | 5.145 | 26.173 |

Under 30 K the mesh is too coarse for the few modes that count.

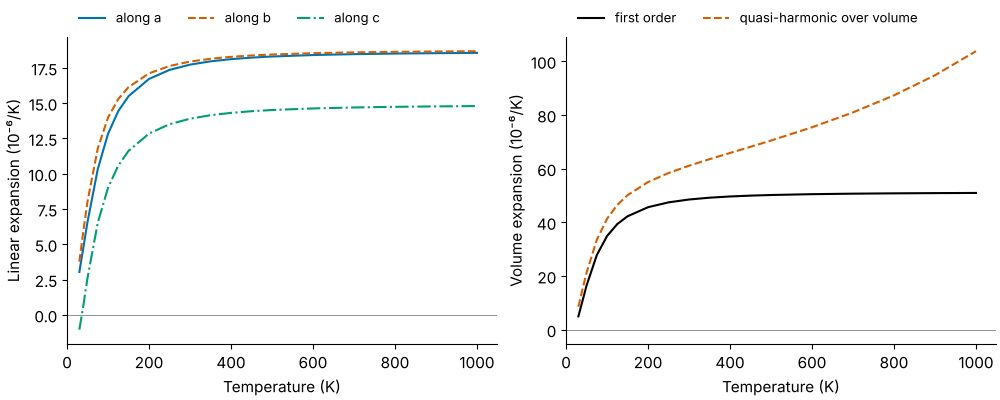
The coefficients of thermal expansion of F2, along the conventional cell's axes to first order (left) and of its volume (right). The quasi-harmonic curve ends where its least free energy leaves the volumes in the fit, or at 1,000 K.

#### The quasi-harmonic approximation over volume

At each of these volumes the cell's shape and the atoms were relaxed in the static potential, and the phonons were calculated again. Energies are in meV per atom, the static one being measured from the static minimum.

| Change (%) | Volume (Å³/atom) | Static energy | Static pressure (GPa) | Lowest mode (THz) | Mean (THz) | Phonons' free energy at 0 K | 300 K | 600 K | 900 K | In the fit |
| --- | --- | --- | --- | --- | --- | --- | --- | --- | --- | --- |
| −3.5 | 27.392 | 2.92 | 0.991 | 0.23 | 4.881 | 30.28 | −30.37 | −172.22 | −353.79 | no |
| −2.0 | 27.818 | 0.96 | 0.541 | 0.19 | 4.809 | 29.83 | −31.87 | −175.13 | −358.13 | yes |
| −1.0 | 28.102 | 0.24 | 0.269 | 0.22 | 4.768 | 29.58 | −32.58 | −176.50 | −360.17 | yes |
| 0.0 | 28.385 | 0.00 | 0.000 | 0.21 | 4.722 | 29.29 | −33.44 | −178.16 | −362.64 | yes |
| 1.0 | 28.669 | 0.24 | −0.272 | 0.21 | 4.676 | 29.01 | −34.27 | −179.74 | −365.00 | yes |
| 2.0 | 28.953 | 0.96 | −0.541 | 0.21 | 4.627 | 28.71 | −35.21 | −181.56 | −367.70 | yes |
| 3.5 | 29.379 | 2.91 | −0.924 | 0.21 | 4.553 | 28.25 | −36.66 | −184.36 | −371.88 | yes |
| 5.0 | 29.805 | 5.85 | −1.284 | 0.20 | 4.481 | 27.80 | −38.11 | −187.16 | −376.05 | yes |
| 7.0 | 30.372 | 11.19 | −1.721 | 0.19 | 4.384 | 27.20 | −40.13 | −191.09 | −381.90 | yes |
| 9.5 | 31.082 | 19.86 | −2.170 | 0.18 | 4.275 | 26.52 | −42.56 | −195.80 | −388.94 | yes |

Modes that are imaginary or under 0.1 THz are left out of the sums, and take their entropy with them. So the fit uses the longest run of volumes round the static one in which a real lowest mode keeps a third of its frequency, the share that is left out changes by under 0.05%, the cell relaxed, and the results lie on smooth curves.

The static energy is fitted by a third-order Birch–Murnaghan curve, which gives the calculated pressures within 0.04 GPa, and the phonons' free energy by a parabola, which misses it at 300 K by at most 0.094 meV per atom. Their sum F is least at the equilibrium volume. There B = V·∂²F/∂V², α = (∂s/∂V)/B with s the entropy, and Cp = Cv + T·V·B·α².

| T (K) | Volume (Å³/atom) | B (GPa) | α volume (10⁻⁶/K) | The same to first order | Cp (J/(K mol of atoms)) |
| --- | --- | --- | --- | --- | --- |
| 0 | 28.5472 | 27.6 | 0.0 | 0.0 | 0.000 |
| 50 | 28.5570 | 27.5 | 21.2 | 16.4 | 9.177 |
| 75 | 28.5774 | 27.3 | 33.5 | 27.8 | 13.871 |
| 100 | 28.6044 | 27.1 | 41.3 | 34.9 | 16.993 |
| 125 | 28.6354 | 26.9 | 46.5 | 39.3 | 19.074 |
| 150 | 28.6705 | 26.7 | 50.1 | 42.2 | 20.510 |
| 200 | 28.7464 | 26.2 | 55.0 | 45.6 | 22.297 |
| 250 | 28.8280 | 25.8 | 58.4 | 47.4 | 23.333 |
| 300 | 28.9137 | 25.3 | 61.1 | 48.5 | 24.004 |
| 350 | 29.0042 | 24.9 | 63.5 | 49.2 | 24.481 |
| 400 | 29.0981 | 24.4 | 65.8 | 49.6 | 24.850 |
| 450 | 29.1960 | 23.9 | 68.1 | 49.9 | 25.157 |
| 500 | 29.2972 | 23.4 | 70.4 | 50.2 | 25.428 |
| 600 | 29.5110 | 22.3 | 75.4 | 50.5 | 25.924 |
| 700 | 29.7428 | 21.3 | 80.9 | 50.7 | 26.418 |
| 800 | 29.9933 | 20.2 | 87.3 | 50.8 | 26.955 |
| 900 | 30.2675 | 19.0 | 94.8 | 50.9 | 27.579 |
| 1000 | 30.5687 | 17.8 | 103.7 | 50.9 | 28.332 |

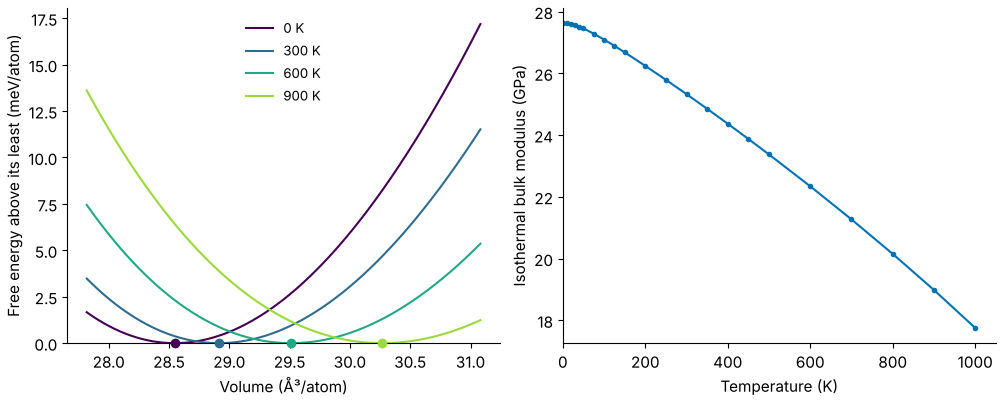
The fitted quasi-harmonic free energy of F2 against volume, each curve measured from its own lowest value, with a dot on each minimum that lies inside the range (left). The bulk modulus is the curvature at the minimum (right).

#### Error bars

The first-order calculation was repeated with a supercell of 663 atoms, a mesh of 8×4×4 and strains of ±1.0%. Its lowest mode is 0.24 THz. At 300 K the two runs give the following.

| Run | α along a (10⁻⁶/K) | along b | along c | α volume | γ = αBV/Cv | Static B (GPa) | Cp (J/(K mol of atoms)) | Entropy (J/(K mol of atoms)) |
| --- | --- | --- | --- | --- | --- | --- | --- | --- |
| Main | 17.73 | 17.94 | 13.89 | 48.48 | 0.95 | 27.02 | 23.84 | 37.29 |
| Repeated | 16.00 | 15.14 | 20.39 | 51.59 | 1.02 | 27.10 | 23.86 | 37.30 |

The fit over volume was repeated without an outer volume.

| Fit | B (GPa) | α volume (10⁻⁶/K) |
| --- | --- | --- |
| All volumes | 25.33 | 61.07 |
| Without the smallest | 25.99 | 60.77 |
| Without the largest | 24.61 | 62.96 |

| Value | Source | Arithmetic | Change |
| --- | --- | --- | --- |
| Volume expansion, first order (10⁻⁶/K) | supercell, mesh and strain | 51.59 − 48.48 | 3.11 |
| Volume expansion, first order (10⁻⁶/K) | the two theories | 61.07 − 48.48 | 12.59 |
| Volume expansion, quasi-harmonic over volume (10⁻⁶/K) | the two theories | 48.48 − 61.07 | −12.59 |
| Volume expansion, quasi-harmonic over volume (10⁻⁶/K) | the fit's range | 62.96 − 61.07 | 1.89 |
| Grüneisen parameter, αBV/Cv | supercell, mesh and strain | 1.02 − 0.95 | 0.07 |
| Grüneisen parameter, αBV/Cv | the two theories | 12.59 × 0.0197, which is BV/Cv in 10⁶ K | 0.25 |
| Cp (J/(K mol of atoms)) | supercell, mesh and strain | 23.86 − 23.84 | 0.02 |
| Cp (J/(K mol of atoms)) | the expansion's bar | 2 × 12.97/48.48 × 0.38, which is Cp − Cv | 0.20 |
| Vibrational entropy (J/(K mol of atoms)) | supercell, mesh and strain | 37.30 − 37.29 | 0.01 |
| Static bulk modulus (GPa) | supercell, mesh and strain | 27.10 − 27.02 | 0.08 |
| Bulk modulus, quasi-harmonic over volume (GPa) | the fit's range | 24.61 − 25.33 | −0.72 |

A value's bar is the root of the sum of the squares of its changes, and at least one in the last place that is printed.

### The polymorph's values

| At 300 K | Value | Error bar | The bar covers |
| --- | --- | --- | --- |
| Volume expansion, first order (10⁻⁶/K) | 48.5 | ±13.0 | supercell, mesh and strain; the two theories |
| Volume expansion, quasi-harmonic over volume (10⁻⁶/K) | 61.1 | ±12.7 | the two theories; the fit's range |
| Grüneisen parameter, αBV/Cv | 0.95 | ±0.26 | supercell, mesh and strain; the two theories |
| Cp (J/(K mol of atoms)) | 23.84 | ±0.20 | supercell, mesh and strain; the expansion's bar |
| Vibrational entropy (J/(K mol of atoms)) | 37.29 | ±0.01 | supercell, mesh and strain |
| Static bulk modulus (GPa) | 27.0 | ±0.1 | supercell, mesh and strain |
| Bulk modulus, quasi-harmonic over volume (GPa) | 25.3 | ±0.7 | the fit's range |
| Cp (J/(g K)) | 0.388 | ±0.003 | supercell, mesh and strain; the expansion's bar |
| Debye temperature of the hot limit, from the mean square frequency (K) | 345 | not calculated | nothing |

The linear expansion of F2 at 300 K, to first order and in 10⁻⁶/K, is:

| Run | Along a | Along b | Along c | Least principal value | Middle | Greatest |
| --- | --- | --- | --- | --- | --- | --- |
| Main | 17.7 | 17.9 | 13.9 | 8.9 | 17.9 | 21.6 |
| Repeated with other settings | 16.0 | 15.1 | 20.4 | 9.8 | 18.3 | 23.5 |

As a test, six supercells were drawn from the harmonic phonons' own distribution of displacements, with zero-point motion. This is the rms force that the harmonic constants miss in them, as a share of the whole, at the first of 100, 300 and 600 K where it passes 40%. The test's supercell is smaller than the phonons', and has harmonic constants of its own. A large share need not shift an element's mean frequency much.

| T (K) | All atoms of F2 | Be | Mg | Cl | As | Ba |
| --- | --- | --- | --- | --- | --- | --- |
| 600 | 46% | 38% | 36% | 49% | 34% | 53% |

No bar covers anharmonicity beyond the quasi-harmonic level or the functional's error. The two runs' linear values differ by over half of their range, so the anisotropy isn't resolved. In F2 46% of the rms force at 600 K isn't harmonic, so its values at that temperature and above are rough. No separate long-range electric term is added to the phonons, so the splitting of longitudinal from transverse optical modes is missing at Γ and rough near it. Values above room temperature assume that the phase survives.

The route over volume fits a parabola to the phonons' free energy and entropy. On the same volumes, other polynomials give:

| T (K) | Fit | Volume expansion (10⁻⁶/K) | Bulk modulus (GPa) |
| --- | --- | --- | --- |
| 900 | Parabola, as above | 94.8 | 19.0 |
| 900 | Cubic | 75.3 | 23.9 |
| 900 | Quartic | 75.8 | 23.6 |

So these quasi-harmonic values hang on the fit's order, which no bar covers. The higher orders also follow the noise more, so they don't replace the parabola's.

## Inelastic neutron scattering of polymorph F2

The phonons here are calculated in the learned interatomic potential that was used for the structure search.

A neutron that creates a phonon loses that phonon's energy, so the scattering at each momentum transfer Q maps the spectrum. For one mode of angular frequency ω and eigenvector e, the strength is |Σ b·exp(−Q·U·Q/2)·(Q·e)/√m|²·(n + 1)·ħ/(2ω). Σ runs over the primitive cell's N atoms, b is the natural element's coherent scattering length in pymatgen's table, U the atom's mean square displacement, m its mass and n the mode's occupation. The dynamical matrix is taken at Q with the atoms' positions in its phases, so e already holds the phase factor through which the atoms interfere. S(Q, E) is the sum of the strengths in an energy bin, averaged over the directions of Q, and divided by N and by the bin's width. Modes under 0.1 THz are left out.

Polymorph F2's values are those of ordering F2-1 (P1, 51 atoms) alone. It stands for 100% of the weight at 300 K, which is its own and that of any other orderings that weren't calculated and are assigned to it. It is periodic, so disorder among the sites isn't included.

### Polymorph F2

The phonons are the learned potential's, from a supercell of 1428 atoms. In each of 40 shells of Q, 0.25 1/Å thick, 100 vectors were drawn at random. The table gives S(Q, E) in thousandths of fm² per meV and atom, averaged over ranges of Q in 1/Å. Empty rows are skipped. Below the optical modes the scattering comes from few of the vectors, and is the least sure. Warming fills the low modes, but its thermal factor also weakens every one-phonon line, so the warm spectrum can lie under the cold one at high energies.

| Energy (meV) | 20 K, Q 0 to 2 | 20 K, Q 2 to 4 | 20 K, Q 4 to 6 | 20 K, Q 6 to 8 | 20 K, Q 8 to 10 | 300 K, Q 2 to 10 |
| --- | --- | --- | --- | --- | --- | --- |
| 0.0 to 1.9 | 1.5 | 11.2 | 60.3 | 49.2 | 105.2 | 293.2 |
| 1.9 to 3.8 | 5.2 | 56.6 | 129.6 | 229.7 | 360.3 | 616.6 |
| 3.8 to 5.7 | 8.3 | 89.2 | 208.9 | 364.0 | 543.1 | 698.1 |
| 5.7 to 7.6 | 7.7 | 86.7 | 207.1 | 375.6 | 563.9 | 577.9 |
| 7.6 to 9.6 | 6.1 | 61.8 | 155.8 | 272.4 | 405.3 | 342.7 |
| 9.6 to 11.5 | 6.7 | 60.5 | 143.4 | 260.2 | 380.6 | 268.6 |
| 11.5 to 13.4 | 8.4 | 68.9 | 174.4 | 296.8 | 429.6 | 284.6 |
| 13.4 to 15.3 | 10.7 | 85.5 | 212.4 | 365.3 | 540.0 | 323.2 |
| 15.3 to 17.2 | 13.2 | 105.8 | 252.7 | 451.6 | 661.0 | 365.3 |
| 17.2 to 19.1 | 13.1 | 101.3 | 242.1 | 441.0 | 640.8 | 328.9 |
| 19.1 to 21.0 | 12.8 | 85.8 | 223.3 | 389.0 | 557.6 | 274.4 |
| 21.0 to 22.9 | 12.8 | 76.0 | 202.1 | 344.6 | 501.7 | 236.6 |
| 22.9 to 24.8 | 8.8 | 49.4 | 130.6 | 233.9 | 346.6 | 154.1 |
| 24.8 to 26.8 | 5.6 | 31.9 | 81.5 | 153.7 | 216.6 | 96.6 |
| 26.8 to 28.7 | 0.9 | 6.3 | 16.8 | 28.3 | 43.5 | 18.7 |
| 28.7 to 30.6 | 1.0 | 6.8 | 16.2 | 30.3 | 46.6 | 19.4 |
| 30.6 to 32.5 | 1.0 | 5.0 | 13.3 | 23.1 | 33.7 | 14.2 |
| 32.5 to 34.4 | 0.7 | 3.5 | 9.1 | 16.5 | 24.1 | 10.1 |
| 34.4 to 36.3 | 0.9 | 4.6 | 12.3 | 22.6 | 32.2 | 13.7 |
| 36.3 to 38.2 | 1.1 | 6.3 | 16.9 | 29.2 | 42.2 | 18.2 |
| 38.2 to 40.1 | 1.1 | 7.0 | 18.0 | 31.9 | 44.8 | 19.0 |
| 40.1 to 42.0 | 1.8 | 9.1 | 24.5 | 45.5 | 63.5 | 25.8 |
| 42.0 to 44.0 | 0.8 | 3.5 | 9.5 | 17.8 | 23.2 | 8.9 |
| 44.0 to 45.9 | 1.5 | 7.8 | 22.1 | 40.1 | 54.0 | 21.5 |
| 45.9 to 47.8 | 0.1 | 0.5 | 1.2 | 2.1 | 2.6 | 1.0 |
| 47.8 to 49.7 | 0.7 | 3.2 | 9.3 | 15.2 | 21.0 | 7.8 |
| 51.6 to 53.5 | 1.3 | 6.6 | 17.4 | 31.3 | 39.6 | 16.5 |
| 57.3 to 59.2 | 1.0 | 6.6 | 17.3 | 28.1 | 40.7 | 16.6 |
| 66.9 to 68.8 | 1.0 | 5.3 | 14.5 | 24.4 | 33.2 | 13.7 |
| 72.6 to 74.5 | 1.1 | 5.4 | 14.3 | 23.7 | 32.4 | 13.1 |

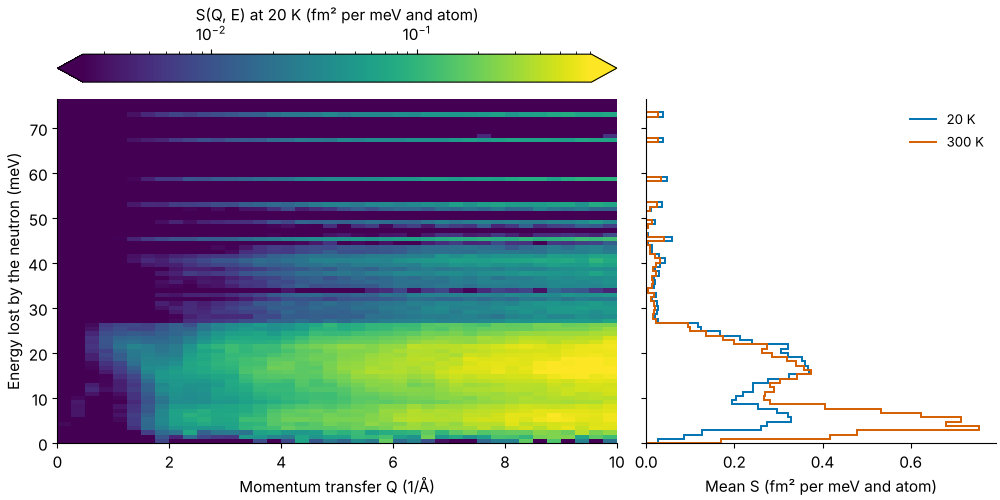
The coherent one-phonon scattering by a powder of F2 at 20 K (left, on a logarithmic scale), and its mean over Q from 2 to 10 1/Å at two temperatures (right). The speckle comes from sampling 100 vectors in each shell of Q.

These are the peaks of the mean spectrum at 20 K. A peak is a bin, 0.96 meV wide, that stands over three combined standard errors above the dip between it and any higher one. The search starts after the first bin that lies wholly above 0.1 THz, and at most the ten highest are listed.

| Energy (meV) | THz | S (fm² per meV and atom) | Standard error of S over ten batches of directions |
| --- | --- | --- | --- |
| 5.3 | 1.27 | 0.3285 | ±0.0085 |
| 15.8 | 3.81 | 0.3690 | ±0.0022 |
| 21.5 | 5.20 | 0.3213 | ±0.0019 |
| 37.7 | 9.13 | 0.0286 | ±0.0007 |
| 40.6 | 9.82 | 0.0415 | ±0.0008 |
| 45.4 | 10.97 | 0.0584 | ±0.0008 |
| 53.0 | 12.82 | 0.0355 | ±0.0011 |
| 58.8 | 14.21 | 0.0463 | ±0.0010 |
| 67.4 | 16.29 | 0.0382 | ±0.0009 |
| 73.1 | 17.67 | 0.0379 | ±0.0006 |

### Limits

As a test, six supercells were drawn from the harmonic phonons' own distribution of displacements, with zero-point motion. This is the rms force that the harmonic constants miss in them, as a share of the whole, at the first of 100, 300 and 600 K where it passes 40%. The test's supercell is smaller than the phonons', and has harmonic constants of its own. A large share need not shift an element's mean frequency much.

| T (K) | All atoms of F2 | Be | Mg | Cl | As | Ba |
| --- | --- | --- | --- | --- | --- | --- |
| 600 | 46% | 38% | 36% | 49% | 34% | 53% |

The bars cover the sampling alone. Incoherent scattering, absorption, scattering by several phonons and the modes' widths are left out, as is which Q and E an instrument can reach. In F2 46% of the rms force at 600 K isn't harmonic, so its values at that temperature and above are rough. No separate long-range electric term is added to the phonons, so the splitting of longitudinal from transverse optical modes is missing at Γ and rough near it.

## Powder patterns and thermal motion of polymorph F2

DFT here is VASP in r²SCAN+rVV10.

The phonons here are calculated in the learned interatomic potential that was used for the structure search.

A powder pattern is how a laboratory would recognise the phase. The lines' places follow from the cell by Bragg's law, λ = 2d sin θ, and their strengths from the structure factor F = Σ f·exp(−2π² g·U·g)·exp(2πi g·r), summed over the atoms. Here g is the reciprocal vector of length 1/d, r an atom's place, U its tensor of mean square displacements, and f its scattering strength. For X-rays f starts at the atomic number and falls with sin θ/λ, and for neutrons it's a fixed length, which doesn't grow with the atomic number. Both come from standard tables for neutral, natural atoms. The wavelength is set to λ = 1.5406 Å (copper Kα₁) throughout.

Polymorph F2's values are those of ordering F2-1 (P1, 51 atoms) alone. It stands for 100% of the weight at 300 K, which is its own and that of any other orderings that weren't calculated and are assigned to it. It is periodic, so disorder among the sites isn't included.

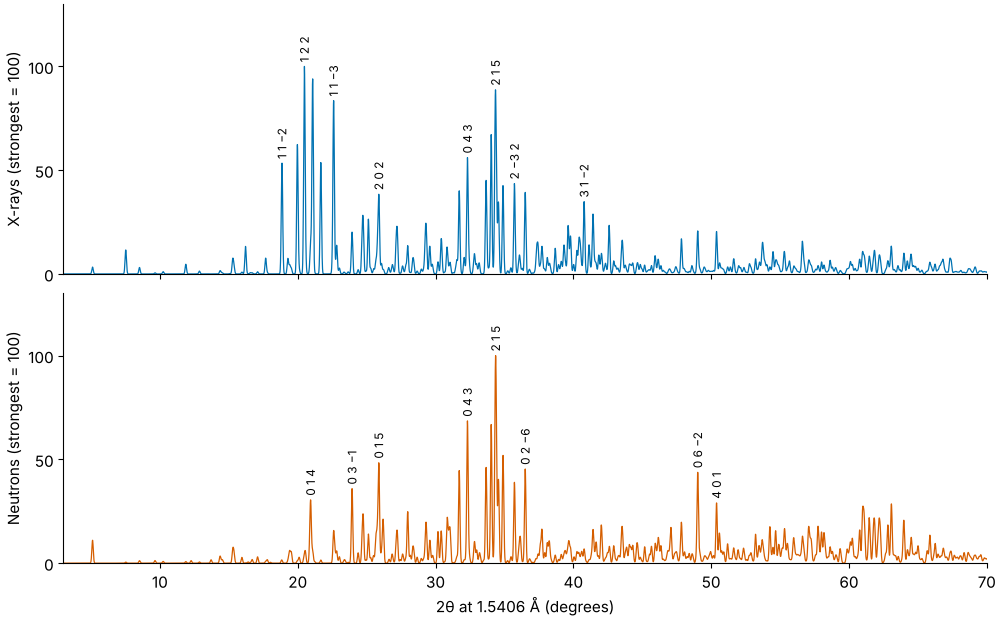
The calculated powder pattern of F2, for X-rays (top) and neutrons (bottom). Lines are given a full width of 0.12°, and some strong peaks are labelled, in the conventional cell of F2, by the reflection that adds the most at their top.

### Polymorph F2

DFT's static cell, in P1, has a = 7.198, b = 11.781 and c = 17.414 Å, with α = 82.5°, β = 84.7° and γ = 89.1°. The thermal strain comes from the learned potential's phonons in twelve strained cells. To first order it is the elastic compliance times Σ E·γ/V, where E is a mode's energy with its zero-point part, γ its Grüneisen tensor and V the volume. At 300 K that gives 0.59%, 0.59% and 0.48% along a, b and c. The cell then has a = 7.240, b = 11.850 and c = 17.497 Å, with α = 82.3°, β = 84.8° and γ = 89.0°, which is 1.6% larger in volume. The fractional coordinates are left as DFT's.

#### Thermal motion

An atom of mass m has U = Σ E·e·e*/(m·ω²), averaged over the mesh's wave vectors and summed over the branches, where E is a mode's energy with its zero-point part and e the atom's part of its eigenvector. These come from the learned potential's harmonic phonons, on a mesh of 10×6×4. A finite mesh misses a little of the longest waves' motion. At 300 K the distinct sites have the following, in Å², with B = 8π²U for the mean.

| Element and Wyckoff letter | x | y | z | Least U | Middle | Greatest | Mean U | B |
| --- | --- | --- | --- | --- | --- | --- | --- | --- |
| Be a | 0.1139 | 0.3656 | 0.4699 | 0.0114 | 0.0146 | 0.0169 | 0.0143 | 1.13 |
| Be a | 0.3198 | 0.1949 | 0.5093 | 0.0113 | 0.0131 | 0.0153 | 0.0132 | 1.05 |
| Mg a | 0.2815 | 0.8944 | 0.5592 | 0.0112 | 0.0137 | 0.0205 | 0.0151 | 1.19 |
| Mg a | 0.1335 | 0.7372 | 0.4472 | 0.0107 | 0.0152 | 0.0159 | 0.0139 | 1.10 |
| Mg a | 0.7733 | 0.6737 | 0.5760 | 0.0114 | 0.0155 | 0.0213 | 0.0160 | 1.27 |
| Mg a | 0.6466 | 0.8661 | 0.4436 | 0.0118 | 0.0127 | 0.0193 | 0.0146 | 1.15 |
| Mg a | 0.7475 | 0.0641 | 0.5513 | 0.0112 | 0.0117 | 0.0181 | 0.0137 | 1.08 |
| Mg a | 0.6089 | 0.5535 | 0.4380 | 0.0112 | 0.0128 | 0.0187 | 0.0143 | 1.13 |
| Mg a | 0.2418 | 0.5249 | 0.5589 | 0.0122 | 0.0132 | 0.0200 | 0.0151 | 1.20 |
| Cl a | 0.7967 | 0.8367 | 0.3209 | 0.0172 | 0.0179 | 0.0338 | 0.0230 | 1.81 |
| Cl a | 0.6330 | 0.6021 | 0.7061 | 0.0156 | 0.0200 | 0.0468 | 0.0275 | 2.17 |
| Cl a | 0.8401 | 0.7400 | 0.1187 | 0.0151 | 0.0174 | 0.0209 | 0.0178 | 1.41 |
| Cl a | 0.8711 | 0.3718 | 0.9789 | 0.0159 | 0.0170 | 0.0198 | 0.0176 | 1.39 |
| Cl a | 0.8850 | 0.6832 | 0.9049 | 0.0160 | 0.0185 | 0.0234 | 0.0193 | 1.53 |
| Cl a | 0.3352 | 0.7408 | 0.1207 | 0.0161 | 0.0182 | 0.0208 | 0.0184 | 1.45 |
| Cl a | 0.2718 | 0.8683 | 0.6981 | 0.0135 | 0.0215 | 0.0342 | 0.0231 | 1.82 |
| Cl a | 0.2543 | 0.8243 | 0.3190 | 0.0137 | 0.0239 | 0.0264 | 0.0213 | 1.69 |
| Cl a | 0.8333 | 0.4288 | 0.1760 | 0.0141 | 0.0171 | 0.0195 | 0.0169 | 1.34 |
| Cl a | 0.8163 | 0.1289 | 0.2454 | 0.0152 | 0.0182 | 0.0196 | 0.0177 | 1.40 |
| Cl a | 0.3788 | 0.3692 | 0.9799 | 0.0162 | 0.0169 | 0.0186 | 0.0172 | 1.36 |
| Cl a | 0.3993 | 0.9946 | 0.8615 | 0.0131 | 0.0146 | 0.0200 | 0.0159 | 1.26 |
| Cl a | 0.9068 | 0.9906 | 0.8478 | 0.0151 | 0.0172 | 0.0216 | 0.0180 | 1.42 |
| Cl a | 0.3260 | 0.4353 | 0.1736 | 0.0141 | 0.0172 | 0.0210 | 0.0174 | 1.38 |
| Cl a | 0.6361 | 0.0851 | 0.6833 | 0.0113 | 0.0211 | 0.0296 | 0.0207 | 1.63 |
| Cl a | 0.3350 | 0.1294 | 0.2373 | 0.0136 | 0.0153 | 0.0186 | 0.0158 | 1.25 |
| Cl a | 0.0929 | 0.3399 | 0.3508 | 0.0128 | 0.0167 | 0.0303 | 0.0199 | 1.57 |
| Cl a | 0.0867 | 0.5425 | 0.6802 | 0.0137 | 0.0373 | 0.0903 | 0.0471 | 3.72 |
| Cl a | 0.3509 | 0.0520 | 0.0496 | 0.0145 | 0.0165 | 0.0190 | 0.0167 | 1.32 |
| Cl a | 0.3871 | 0.6830 | 0.9070 | 0.0168 | 0.0176 | 0.0224 | 0.0189 | 1.49 |
| Cl a | 0.9256 | 0.2938 | 0.7908 | 0.0157 | 0.0161 | 0.0215 | 0.0178 | 1.40 |
| Cl a | 0.8548 | 0.0528 | 0.0504 | 0.0161 | 0.0183 | 0.0185 | 0.0176 | 1.39 |
| Cl a | 0.4252 | 0.3119 | 0.7779 | 0.0138 | 0.0199 | 0.0217 | 0.0185 | 1.46 |
| Cl a | 0.5777 | 0.5762 | 0.3033 | 0.0144 | 0.0196 | 0.0496 | 0.0279 | 2.20 |
| As a | 0.9287 | 0.8702 | 0.5349 | 0.0086 | 0.0093 | 0.0212 | 0.0130 | 1.03 |
| As a | 0.4436 | 0.7049 | 0.5172 | 0.0081 | 0.0094 | 0.0223 | 0.0133 | 1.05 |
| As a | 0.4341 | 0.3666 | 0.5008 | 0.0082 | 0.0119 | 0.0240 | 0.0147 | 1.16 |
| As a | 0.4767 | 0.0570 | 0.4604 | 0.0084 | 0.0136 | 0.0203 | 0.0141 | 1.11 |
| As a | 0.9534 | 0.5427 | 0.4733 | 0.0084 | 0.0093 | 0.0187 | 0.0121 | 0.96 |
| As a | 0.0241 | 0.2036 | 0.5476 | 0.0086 | 0.0114 | 0.0159 | 0.0120 | 0.95 |
| Ba a | 0.6370 | 0.1790 | 0.9175 | 0.0133 | 0.0147 | 0.0157 | 0.0146 | 1.15 |
| Ba a | 0.5721 | 0.9283 | 0.1831 | 0.0131 | 0.0149 | 0.0175 | 0.0152 | 1.20 |
| Ba a | 0.6547 | 0.8285 | 0.7778 | 0.0129 | 0.0165 | 0.0236 | 0.0177 | 1.40 |
| Ba a | 0.0640 | 0.0608 | 0.3790 | 0.0113 | 0.0171 | 0.0182 | 0.0155 | 1.23 |
| Ba a | 0.6073 | 0.5601 | 0.0470 | 0.0140 | 0.0142 | 0.0164 | 0.0149 | 1.18 |
| Ba a | 0.0935 | 0.2457 | 0.1112 | 0.0128 | 0.0139 | 0.0152 | 0.0140 | 1.10 |
| Ba a | 0.5445 | 0.3091 | 0.3119 | 0.0121 | 0.0156 | 0.0193 | 0.0157 | 1.24 |
| Ba a | 0.1956 | 0.1223 | 0.7223 | 0.0140 | 0.0148 | 0.0211 | 0.0166 | 1.31 |
| Ba a | 0.1169 | 0.8628 | 0.9848 | 0.0134 | 0.0140 | 0.0162 | 0.0145 | 1.15 |
| Ba a | 0.1562 | 0.4900 | 0.8499 | 0.0127 | 0.0156 | 0.0203 | 0.0162 | 1.28 |
| Ba a | 0.0480 | 0.6041 | 0.2562 | 0.0148 | 0.0175 | 0.0252 | 0.0192 | 1.51 |
| Ba a | 0.7375 | 0.3646 | 0.6379 | 0.0117 | 0.0142 | 0.0196 | 0.0152 | 1.20 |

| T (K) | Mean U of Be | Mean U of Mg | Mean U of Cl | Mean U of As | Mean U of Ba |
| --- | --- | --- | --- | --- | --- |
| 0 | 0.0053 | 0.0036 | 0.0039 | 0.0021 | 0.0019 |
| 100 | 0.0071 | 0.0061 | 0.0078 | 0.0048 | 0.0055 |
| 200 | 0.0102 | 0.0102 | 0.0140 | 0.0090 | 0.0106 |
| 300 | 0.0138 | 0.0147 | 0.0205 | 0.0132 | 0.0158 |
| 400 | 0.0176 | 0.0193 | 0.0271 | 0.0175 | 0.0210 |
| 600 | 0.0255 | 0.0286 | 0.0404 | 0.0262 | 0.0314 |
| 900 | 0.0377 | 0.0426 | 0.0605 | 0.0392 | 0.0470 |

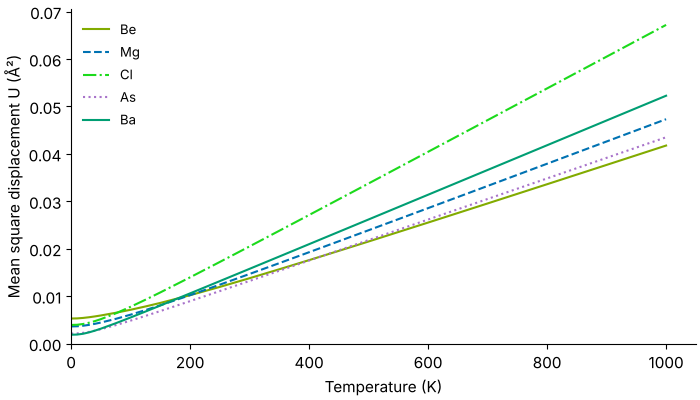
The harmonic mean square displacement along one direction in F2, averaged over directions and over each element's atoms. What remains at 0 K is zero-point motion.

#### The strongest X-ray line, worked through

For 1 2 2, d = 4.3324 Å, so 2θ = 20.48° and sin θ/λ = 0.1154 per Å. Each element's sum is over its atoms in the calculated cell of 51, and holds their phases and thermal factors.

| Element | f (electrons) | Sum, real part | Imaginary part |
| --- | --- | --- | --- |
| Be | 2.86 | 0.079 | −1.940 |
| Mg | 10.15 | −1.534 | 2.715 |
| Cl | 14.75 | −3.027 | 3.699 |
| As | 29.83 | 0.195 | −1.090 |
| Ba | 50.09 | 5.015 | −10.002 |

Adding f times each sum gives |F| = 497.7 electrons. The line's strength is |F|² times the number of equivalent reflections, 2, times the Lorentz and polarisation factor (1 + cos²2θ)/(sin²θ·cos θ) = 60.4. Neutrons have the same form without the factor 1 + cos²2θ.

#### Lines

From 2θ = 3.1° to 70°, 662 distinct reflections reach 1% of the strongest for X-rays or for neutrons. These are the 150 strongest. Reflections that overlap are listed apart.

| h k l | d (Å) | 2θ (°) | Equivalents | X-ray F (electrons) | X-ray strength (strongest = 100) | Neutron F (fm) | Neutron strength (strongest = 100) |
| --- | --- | --- | --- | --- | --- | --- | --- |
| 0 0 1 | 17.2711 | 5.11 | 2 | 22.5 | 3.4 | 14.0 | 14.7 |
| 0 1 0 | 11.7439 | 7.52 | 2 | 62.0 | 11.9 | 4.4 | 0.7 |
| 0 1 3 | 5.4629 | 16.21 | 2 | 144.5 | 13.6 | 4.4 | 0.1 |
| 1 −1 2 | 5.0141 | 17.67 | 2 | 119.4 | 7.8 | 13.0 | 1.1 |
| 1 1 −2 | 4.7017 | 18.86 | 2 | 335.6 | 53.9 | 10.6 | 0.6 |
| 1 2 1 | 4.5996 | 19.28 | 2 | 126.1 | 7.3 | 13.8 | 1.0 |
| 1 2 0 | 4.5663 | 19.42 | 2 | 90.8 | 3.7 | 34.3 | 6.2 |
| 1 −2 0 | 4.5399 | 19.54 | 2 | 74.6 | 2.5 | 34.8 | 6.4 |
| −1 2 1 | 4.4413 | 19.98 | 2 | 388.0 | 64.0 | 17.3 | 1.5 |
| 1 2 2 | 4.3324 | 20.48 | 2 | 497.7 | 100.0 | 25.0 | 3.0 |
| 1 2 −1 | 4.2503 | 20.88 | 2 | 64.6 | 1.6 | 48.3 | 10.8 |
| 0 1 4 | 4.2383 | 20.94 | 2 | 192.9 | 14.3 | 86.8 | 34.6 |
| 1 −1 3 | 4.2105 | 21.08 | 2 | 503.3 | 96.3 | 42.2 | 8.1 |
| −1 2 2 | 4.0968 | 21.67 | 2 | 391.9 | 55.1 | 21.6 | 2.0 |
| 1 1 −3 | 3.9302 | 22.61 | 2 | 506.7 | 84.4 | 69.6 | 19.2 |
| 0 3 0 | 3.9146 | 22.70 | 2 | 81.2 | 2.2 | 41.5 | 6.8 |
| 1 2 3 | 3.8926 | 22.83 | 2 | 206.8 | 13.8 | 43.5 | 7.4 |
| 0 3 −1 | 3.7133 | 23.94 | 2 | 259.5 | 19.6 | 115.1 | 47.0 |
| −1 2 3 | 3.6474 | 24.38 | 2 | 87.0 | 2.1 | 44.0 | 6.6 |
| 2 0 0 | 3.6050 | 24.68 | 2 | 252.6 | 17.5 | 62.3 | 13.0 |
| 2 0 1 | 3.5938 | 24.75 | 2 | 279.7 | 21.3 | 89.9 | 26.9 |
| 1 −1 4 | 3.5412 | 25.13 | 2 | 320.9 | 27.1 | 76.1 | 18.7 |
| 2 0 −1 | 3.4675 | 25.67 | 2 | 139.5 | 4.9 | 66.0 | 13.5 |
| 0 0 5 | 3.4542 | 25.77 | 2 | 145.0 | 5.3 | 68.2 | 14.3 |
| 1 3 0 | 3.4489 | 25.81 | 2 | 184.6 | 8.5 | 25.9 | 2.1 |
| 2 −1 0 | 3.4406 | 25.87 | 2 | 21.9 | 0.1 | 66.7 | 13.6 |
| 0 1 5 | 3.4393 | 25.88 | 2 | 259.5 | 16.7 | 95.2 | 27.7 |
| 2 0 2 | 3.4378 | 25.90 | 2 | 277.1 | 19.0 | 84.1 | 21.6 |
| 0 3 −2 | 3.4002 | 26.19 | 2 | 47.5 | 0.5 | 85.5 | 21.9 |
| 1 3 2 | 3.3946 | 26.23 | 2 | 83.3 | 1.7 | 47.3 | 6.6 |
| 1 3 −1 | 3.2831 | 27.14 | 2 | 233.8 | 12.2 | 59.8 | 10.0 |
| −1 3 2 | 3.2727 | 27.23 | 2 | 278.5 | 17.3 | 77.6 | 16.7 |
| 2 0 3 | 3.1862 | 27.98 | 2 | 256.8 | 13.8 | 111.5 | 32.7 |
| −2 1 2 | 3.1463 | 28.34 | 2 | 171.9 | 6.0 | 56.3 | 8.1 |
| 2 1 3 | 3.1379 | 28.42 | 2 | 152.5 | 4.7 | 50.7 | 6.6 |
| −1 3 3 | 3.0479 | 29.28 | 2 | 306.1 | 17.9 | 64.8 | 10.1 |
| 2 2 2 | 3.0452 | 29.30 | 2 | 82.4 | 1.3 | 65.0 | 10.2 |
| 1 3 −2 | 3.0403 | 29.35 | 2 | 247.4 | 11.6 | 67.2 | 10.9 |
| 1 −1 5 | 3.0181 | 29.57 | 2 | 240.1 | 10.8 | 51.2 | 6.2 |
| 0 4 1 | 2.9599 | 30.17 | 2 | 88.8 | 1.4 | 60.1 | 8.2 |
| 2 2 −1 | 2.9589 | 30.18 | 2 | 160.8 | 4.6 | 73.1 | 12.2 |
| 2 0 −3 | 2.9395 | 30.38 | 2 | 155.3 | 4.2 | 55.9 | 7.0 |
| 0 4 0 | 2.9360 | 30.42 | 2 | 263.0 | 12.1 | 80.0 | 14.4 |
| 0 4 2 | 2.8991 | 30.82 | 2 | 195.6 | 6.5 | 52.6 | 6.1 |
| 2 0 4 | 2.8976 | 30.83 | 2 | 127.2 | 2.8 | 52.4 | 6.0 |
| −2 1 3 | 2.8946 | 30.87 | 2 | 131.2 | 2.9 | 71.2 | 11.1 |
| 0 1 6 | 2.8854 | 30.97 | 2 | 111.3 | 2.1 | 81.6 | 14.5 |
| 2 1 4 | 2.8765 | 31.07 | 2 | 155.4 | 4.1 | 80.2 | 13.9 |
| 0 4 −1 | 2.8332 | 31.55 | 2 | 200.6 | 6.5 | 43.8 | 4.0 |
| 0 2 −5 | 2.8187 | 31.72 | 2 | 505.3 | 41.0 | 168.9 | 59.3 |
| −1 3 4 | 2.7882 | 32.08 | 2 | 226.4 | 8.0 | 31.7 | 2.0 |
| 0 4 3 | 2.7679 | 32.32 | 2 | 578.7 | 51.6 | 207.0 | 86.0 |
| 0 3 −4 | 2.7262 | 32.83 | 2 | 212.6 | 6.7 | 70.1 | 9.6 |
| 1 3 5 | 2.6619 | 33.64 | 2 | 223.9 | 7.1 | 20.9 | 0.8 |
| 2 3 0 | 2.6597 | 33.67 | 2 | 526.8 | 39.1 | 176.2 | 57.7 |
| −2 1 4 | 2.6318 | 34.04 | 2 | 701.1 | 67.7 | 219.5 | 87.8 |
| 2 1 5 | 2.6095 | 34.34 | 2 | 739.1 | 73.8 | 236.1 | 100.0 |
| 2 −3 1 | 2.6043 | 34.41 | 2 | 500.3 | 33.7 | 193.7 | 67.0 |
| 0 4 4 | 2.5926 | 34.57 | 2 | 494.5 | 32.6 | 171.2 | 51.9 |
| 2 3 −1 | 2.5692 | 34.89 | 2 | 569.0 | 42.2 | 194.5 | 65.9 |
| 2 −3 2 | 2.5115 | 35.72 | 2 | 591.0 | 43.3 | 174.9 | 51.0 |
| 0 1 7 | 2.4816 | 36.17 | 2 | 98.3 | 1.2 | 83.3 | 11.3 |
| 0 2 −6 | 2.4592 | 36.51 | 2 | 584.8 | 40.4 | 194.5 | 60.6 |
| 1 3 6 | 2.4066 | 37.34 | 2 | 310.3 | 10.8 | 17.1 | 0.4 |
| 1 0 7 | 2.4011 | 37.42 | 2 | 290.4 | 9.4 | 38.4 | 2.3 |
| 0 2 7 | 2.3904 | 37.60 | 2 | 174.1 | 3.4 | 76.9 | 9.0 |
| −2 1 5 | 2.3829 | 37.72 | 2 | 328.1 | 11.8 | 118.3 | 21.1 |
| 2 1 6 | 2.3600 | 38.10 | 2 | 258.7 | 7.2 | 89.6 | 11.9 |
| 1 4 −3 | 2.3261 | 38.68 | 2 | 324.3 | 10.9 | 53.4 | 4.1 |
| −1 3 6 | 2.2898 | 39.32 | 2 | 353.5 | 12.5 | 51.1 | 3.7 |
| 1 0 −7 | 2.2730 | 39.62 | 2 | 452.5 | 20.2 | 42.0 | 2.4 |
| 2 −4 0 | 2.2699 | 39.67 | 2 | 205.2 | 4.1 | 90.6 | 11.3 |
| 1 5 1 | 2.2634 | 39.79 | 2 | 407.0 | 16.2 | 74.6 | 7.6 |
| −1 5 1 | 2.2391 | 40.24 | 2 | 328.9 | 10.3 | 60.5 | 4.9 |
| 3 2 2 | 2.2312 | 40.39 | 2 | 289.4 | 7.9 | 42.7 | 2.4 |
| 1 −5 0 | 2.2294 | 40.43 | 2 | 290.8 | 8.0 | 25.9 | 0.9 |
| 3 −1 3 | 2.2252 | 40.51 | 2 | 338.9 | 10.8 | 33.4 | 1.5 |
| 1 −4 4 | 2.2109 | 40.78 | 2 | 389.9 | 14.1 | 46.2 | 2.8 |
| 3 1 −2 | 2.2108 | 40.78 | 2 | 433.6 | 17.4 | 42.2 | 2.3 |
| −3 2 1 | 2.1925 | 41.14 | 2 | 393.0 | 14.0 | 34.2 | 1.5 |
| 3 2 3 | 2.1785 | 41.41 | 2 | 414.6 | 15.4 | 80.7 | 8.3 |
| 1 3 7 | 2.1776 | 41.43 | 2 | 389.8 | 13.6 | 93.6 | 11.2 |
| 2 4 4 | 2.1662 | 41.66 | 2 | 192.3 | 3.3 | 100.3 | 12.7 |
| 1 4 −4 | 2.1569 | 41.85 | 2 | 311.7 | 8.5 | 23.9 | 0.7 |
| 2 2 −5 | 2.1487 | 42.02 | 2 | 274.3 | 6.5 | 125.3 | 19.5 |
| −2 4 3 | 2.1457 | 42.08 | 2 | 245.4 | 5.2 | 81.8 | 8.3 |
| 1 0 8 | 2.1209 | 42.59 | 2 | 391.1 | 12.8 | 46.0 | 2.6 |
| 3 −1 4 | 2.1203 | 42.61 | 2 | 334.9 | 9.4 | 31.7 | 1.2 |
| 0 2 8 | 2.1191 | 42.63 | 2 | 85.0 | 0.6 | 76.4 | 7.1 |
| 2 −2 6 | 2.1052 | 42.93 | 2 | 268.4 | 5.9 | 87.2 | 9.1 |
| 2 −4 3 | 2.0793 | 43.49 | 2 | 237.8 | 4.5 | 79.1 | 7.3 |
| −1 3 7 | 2.0769 | 43.54 | 2 | 324.0 | 8.4 | 96.8 | 11.0 |
| 3 3 1 | 2.0750 | 43.58 | 2 | 227.8 | 4.1 | 73.6 | 6.3 |
| 2 4 5 | 2.0620 | 43.87 | 2 | 120.8 | 1.1 | 86.0 | 8.5 |
| 3 3 0 | 2.0536 | 44.06 | 2 | 214.1 | 3.6 | 85.3 | 8.3 |
| −2 4 4 | 2.0484 | 44.18 | 2 | 101.1 | 0.8 | 84.4 | 8.1 |
| 3 −3 0 | 2.0428 | 44.31 | 2 | 249.4 | 4.8 | 95.5 | 10.3 |
| −3 3 1 | 2.0270 | 44.67 | 2 | 232.4 | 4.1 | 82.7 | 7.6 |
| 3 3 −1 | 2.0052 | 45.18 | 2 | 158.4 | 1.8 | 74.4 | 6.1 |
| 0 6 1 | 1.9743 | 45.93 | 2 | 312.8 | 6.9 | 89.0 | 8.4 |
| 2 2 −6 | 1.9651 | 46.16 | 2 | 193.0 | 2.6 | 77.5 | 6.3 |
| 0 6 0 | 1.9573 | 46.35 | 2 | 207.0 | 3.0 | 90.5 | 8.6 |
| 2 −2 7 | 1.9283 | 47.09 | 2 | 49.6 | 0.2 | 126.3 | 16.3 |
| 0 2 9 | 1.8998 | 47.84 | 2 | 514.1 | 17.1 | 157.1 | 24.5 |
| 0 6 −2 | 1.8567 | 49.02 | 2 | 581.5 | 20.6 | 244.0 | 56.8 |
| 4 0 1 | 1.8095 | 50.39 | 2 | 600.0 | 20.7 | 199.4 | 36.2 |
| 4 0 0 | 1.8025 | 50.60 | 2 | 187.6 | 2.0 | 117.5 | 12.5 |
| 2 2 9 | 1.7471 | 52.32 | 2 | 70.3 | 0.3 | 83.4 | 6.0 |
| 0 2 10 | 1.7197 | 53.22 | 2 | 353.1 | 6.3 | 135.7 | 15.3 |
| 0 5 −6 | 1.7122 | 53.47 | 2 | 85.3 | 0.4 | 102.4 | 8.7 |
| 0 5 8 | 1.7059 | 53.69 | 2 | 113.5 | 0.6 | 105.4 | 9.1 |
| 3 3 7 | 1.7054 | 53.70 | 2 | 382.2 | 7.3 | 50.3 | 2.1 |
| 2 6 −1 | 1.6895 | 54.25 | 2 | 153.2 | 1.1 | 109.2 | 9.6 |
| 0 7 2 | 1.6893 | 54.26 | 2 | 57.6 | 0.2 | 105.8 | 9.0 |
| 3 0 8 | 1.6826 | 54.49 | 2 | 454.6 | 9.9 | 101.2 | 8.2 |
| 0 1 −10 | 1.6771 | 54.69 | 2 | 143.7 | 1.0 | 111.1 | 9.8 |
| 2 2 −8 | 1.6580 | 55.37 | 2 | 177.7 | 1.5 | 86.9 | 5.9 |
| 4 3 0 | 1.6410 | 55.99 | 2 | 215.0 | 2.1 | 96.9 | 7.2 |
| 1 −3 9 | 1.6248 | 56.60 | 2 | 372.0 | 6.1 | 71.8 | 3.9 |
| 4 −3 2 | 1.6127 | 57.06 | 2 | 220.8 | 2.1 | 89.2 | 5.9 |
| 2 2 10 | 1.6099 | 57.17 | 2 | 224.5 | 2.2 | 109.9 | 9.0 |
| −4 1 4 | 1.6075 | 57.26 | 2 | 193.3 | 1.6 | 107.4 | 8.6 |
| 4 1 6 | 1.5954 | 57.74 | 2 | 152.0 | 1.0 | 112.0 | 9.2 |
| 2 1 −9 | 1.5951 | 57.75 | 2 | 231.2 | 2.2 | 116.1 | 9.9 |
| 0 5 9 | 1.5929 | 57.84 | 2 | 158.0 | 1.0 | 96.5 | 6.8 |
| 2 5 8 | 1.5887 | 58.01 | 2 | 364.6 | 5.5 | 156.6 | 17.8 |
| −2 5 7 | 1.5845 | 58.18 | 2 | 265.8 | 2.9 | 148.7 | 16.0 |
| 2 7 2 | 1.5436 | 59.87 | 2 | 154.7 | 0.9 | 93.7 | 6.1 |
| 4 2 −4 | 1.5381 | 60.11 | 2 | 352.6 | 4.8 | 125.1 | 10.8 |
| 2 7 3 | 1.5350 | 60.24 | 2 | 333.3 | 4.3 | 147.1 | 14.8 |
| 4 4 4 | 1.5226 | 60.78 | 2 | 351.4 | 4.6 | 148.0 | 14.8 |
| 2 5 −6 | 1.5182 | 60.98 | 2 | 448.0 | 7.5 | 193.2 | 25.1 |
| −2 7 2 | 1.5161 | 61.07 | 2 | 352.4 | 4.6 | 174.2 | 20.4 |
| 2 7 4 | 1.5147 | 61.14 | 2 | 348.3 | 4.5 | 133.5 | 11.9 |
| 4 −2 6 | 1.5079 | 61.44 | 2 | 340.2 | 4.2 | 155.4 | 16.1 |
| −4 4 2 | 1.5067 | 61.49 | 2 | 327.2 | 3.9 | 135.2 | 12.1 |
| 2 5 9 | 1.5011 | 61.75 | 2 | 312.3 | 3.5 | 126.5 | 10.6 |
| −2 2 10 | 1.5001 | 61.79 | 2 | 70.2 | 0.2 | 97.4 | 6.3 |
| −2 5 8 | 1.4992 | 61.84 | 2 | 404.1 | 5.9 | 142.7 | 13.4 |
| −2 7 3 | 1.4981 | 61.89 | 2 | 345.8 | 4.3 | 129.0 | 11.0 |
| 2 −6 5 | 1.4936 | 62.09 | 2 | 92.7 | 0.3 | 102.5 | 6.9 |
| 2 −5 7 | 1.4916 | 62.18 | 2 | 395.7 | 5.6 | 162.5 | 17.3 |
| 4 4 5 | 1.4898 | 62.27 | 2 | 382.5 | 5.2 | 157.0 | 16.1 |
| −4 4 3 | 1.4780 | 62.82 | 2 | 402.4 | 5.6 | 189.2 | 23.1 |
| 2 1 −10 | 1.4729 | 63.06 | 2 | 469.1 | 7.6 | 158.5 | 16.1 |
| 4 2 −5 | 1.4724 | 63.09 | 2 | 397.6 | 5.5 | 182.1 | 21.2 |
| 2 −1 11 | 1.4542 | 63.97 | 2 | 452.8 | 6.9 | 182.3 | 20.8 |
| 4 −2 7 | 1.4430 | 64.53 | 2 | 403.3 | 5.4 | 137.3 | 11.7 |
| 2 5 10 | 1.4169 | 65.86 | 2 | 270.0 | 2.3 | 111.6 | 7.5 |
| 2 −5 8 | 1.4094 | 66.26 | 2 | 262.2 | 2.1 | 127.2 | 9.7 |

### Limits

As a test, six supercells were drawn from the harmonic phonons' own distribution of displacements, with zero-point motion. This is the rms force that the harmonic constants miss in them, as a share of the whole, at the first of 100, 300 and 600 K where it passes 40%. The test's supercell is smaller than the phonons', and has harmonic constants of its own. A large share need not shift an element's mean frequency much.

| T (K) | All atoms of F2 | Be | Mg | Cl | As | Ba |
| --- | --- | --- | --- | --- | --- | --- |
| 600 | 46% | 38% | 36% | 49% | 34% | 53% |

Texture, absorption, anomalous scattering and diffuse scattering are left out. Each ordering is periodic, so lines that come only from its order would be weaker, broader or absent in a disordered sample. In F2 46% of the rms force at 600 K isn't harmonic, so its values at that temperature and above are rough. No separate long-range electric term is added to the phonons, so the splitting of longitudinal from transverse optical modes is missing at Γ and rough near it.

## Local structure and the atoms' vibrations of polymorph F2

The phonons here are calculated in the learned interatomic potential that was used for the structure search.

Total scattering and X-ray absorption fine structure see distances between atoms, blurred by vibration. Neighbours tend to move together, so the blur is less than their separate motions would give. For two atoms joined by the unit vector d, the mean square relative displacement is σ² = d·U₁·d + d·U₂·d − 2⟨(d·u₁)(d·u₂)⟩, where U is an atom's own mean square displacement and the last term is summed over all the phonons with their phases.

Polymorph F2's values are those of ordering F2-1 (P1, 51 atoms) alone. It stands for 100% of the weight at 300 K, which is its own and that of any other orderings that weren't calculated and are assigned to it. It is periodic, so disorder among the sites isn't included.

### Polymorph F2

The phonons are the learned potential's, from a supercell of 1428 atoms and a mesh of 10×6×4 wave vectors. Distances are those of its static structure, with no thermal expansion.

#### Near contacts

Each row is a set of contacts that symmetry makes equal, in the first shell of its two elements. Two elements are listed if their shortest distance is within 1.25 times the larger of their nearest-neighbour distances. A shell ends at the widest gap in their distances that begins within 1.35 times the shortest. σ² is in Å². The last column is the share of the two atoms' separate motion at 300 K that their moving together removes.

| Pair | Length (Å) | In the primitive cell | σ² at 20 K | σ² at 100 K | σ² at 200 K | σ² at 300 K | σ² at 450 K | σ² at 600 K | Correlation |
| --- | --- | --- | --- | --- | --- | --- | --- | --- | --- |
| Be–Be | 2.545 | 1 | 0.0088 | 0.0094 | 0.0113 | 0.0141 | 0.0189 | 0.0241 | 46% |
| Mg–Be | 2.791 | 1 | 0.0073 | 0.0082 | 0.0105 | 0.0136 | 0.0189 | 0.0244 | 56% |
| Be–Cl | 2.139 | 1 | 0.0062 | 0.0066 | 0.0079 | 0.0099 | 0.0135 | 0.0173 | 67% |
| Be–As | 2.175 | 1 | 0.0041 | 0.0041 | 0.0045 | 0.0052 | 0.0066 | 0.0082 | 74% |
| Be–As | 2.177 | 1 | 0.0040 | 0.0041 | 0.0045 | 0.0052 | 0.0066 | 0.0082 | 77% |
| Be–As | 2.181 | 1 | 0.0039 | 0.0040 | 0.0045 | 0.0052 | 0.0066 | 0.0082 | 77% |
| Be–As | 2.258 | 1 | 0.0047 | 0.0048 | 0.0054 | 0.0064 | 0.0083 | 0.0105 | 72% |
| Be–As | 2.360 | 1 | 0.0055 | 0.0059 | 0.0072 | 0.0091 | 0.0124 | 0.0159 | 57% |
| Be–As | 2.415 | 1 | 0.0066 | 0.0072 | 0.0093 | 0.0121 | 0.0168 | 0.0217 | 55% |
| Ba–Be | 3.568 | 1 | 0.0067 | 0.0092 | 0.0137 | 0.0190 | 0.0272 | 0.0357 | 40% |
| Ba–Be | 3.730 | 1 | 0.0073 | 0.0103 | 0.0158 | 0.0220 | 0.0318 | 0.0418 | 28% |
| Ba–Be | 3.751 | 1 | 0.0068 | 0.0091 | 0.0135 | 0.0186 | 0.0266 | 0.0349 | 38% |
| Ba–Be | 3.801 | 1 | 0.0070 | 0.0096 | 0.0144 | 0.0200 | 0.0287 | 0.0377 | 31% |
| Ba–Be | 4.045 | 1 | 0.0070 | 0.0092 | 0.0137 | 0.0188 | 0.0270 | 0.0354 | 36% |
| Ba–Be | 4.118 | 1 | 0.0067 | 0.0096 | 0.0148 | 0.0206 | 0.0296 | 0.0389 | 32% |
| Ba–Be | 4.434 | 1 | 0.0071 | 0.0114 | 0.0184 | 0.0260 | 0.0379 | 0.0499 | 24% |
| Ba–Be | 4.528 | 1 | 0.0073 | 0.0116 | 0.0187 | 0.0265 | 0.0385 | 0.0507 | 20% |
| Mg–Cl | 2.319 | 1 | 0.0032 | 0.0034 | 0.0041 | 0.0052 | 0.0071 | 0.0091 | 87% |
| Mg–Cl | 2.348 | 1 | 0.0034 | 0.0036 | 0.0043 | 0.0054 | 0.0074 | 0.0095 | 83% |
| Mg–Cl | 2.361 | 1 | 0.0036 | 0.0038 | 0.0046 | 0.0059 | 0.0082 | 0.0105 | 82% |
| Mg–Cl | 2.387 | 1 | 0.0038 | 0.0040 | 0.0050 | 0.0064 | 0.0089 | 0.0115 | 80% |
| Mg–Cl | 2.406 | 1 | 0.0038 | 0.0041 | 0.0051 | 0.0066 | 0.0092 | 0.0119 | 74% |
| Mg–Cl | 2.414 | 1 | 0.0040 | 0.0042 | 0.0054 | 0.0071 | 0.0099 | 0.0128 | 76% |
| Mg–Cl | 2.428 | 1 | 0.0042 | 0.0046 | 0.0061 | 0.0080 | 0.0113 | 0.0147 | 78% |
| Mg–As | 2.547 | 1 | 0.0032 | 0.0034 | 0.0044 | 0.0057 | 0.0080 | 0.0104 | 76% |
| Mg–As | 2.560 | 1 | 0.0032 | 0.0034 | 0.0044 | 0.0058 | 0.0082 | 0.0106 | 79% |
| Mg–As | 2.568 | 1 | 0.0032 | 0.0034 | 0.0044 | 0.0058 | 0.0081 | 0.0105 | 74% |
| Mg–As | 2.576 | 1 | 0.0034 | 0.0036 | 0.0048 | 0.0063 | 0.0089 | 0.0115 | 70% |
| Mg–As | 2.583 | 1 | 0.0034 | 0.0037 | 0.0049 | 0.0066 | 0.0093 | 0.0121 | 68% |
| Mg–As | 2.588 | 1 | 0.0033 | 0.0036 | 0.0047 | 0.0062 | 0.0087 | 0.0114 | 70% |
| Mg–As | 2.601 | 1 | 0.0035 | 0.0038 | 0.0051 | 0.0069 | 0.0097 | 0.0127 | 72% |
| Mg–As | 2.603 | 1 | 0.0036 | 0.0039 | 0.0052 | 0.0070 | 0.0099 | 0.0129 | 73% |
| Mg–As | 2.604 | 1 | 0.0035 | 0.0038 | 0.0051 | 0.0068 | 0.0096 | 0.0126 | 71% |
| Mg–As | 2.615 | 1 | 0.0034 | 0.0037 | 0.0050 | 0.0067 | 0.0094 | 0.0122 | 68% |
| Mg–As | 2.629 | 1 | 0.0036 | 0.0040 | 0.0054 | 0.0073 | 0.0103 | 0.0135 | 75% |
| Mg–As | 2.633 | 1 | 0.0039 | 0.0043 | 0.0060 | 0.0081 | 0.0116 | 0.0152 | 72% |
| Mg–As | 2.635 | 1 | 0.0037 | 0.0040 | 0.0054 | 0.0073 | 0.0104 | 0.0135 | 66% |
| Mg–As | 2.644 | 1 | 0.0038 | 0.0043 | 0.0060 | 0.0081 | 0.0116 | 0.0151 | 65% |
| Mg–As | 2.653 | 1 | 0.0040 | 0.0045 | 0.0063 | 0.0086 | 0.0122 | 0.0160 | 69% |
| Mg–As | 2.656 | 1 | 0.0041 | 0.0046 | 0.0065 | 0.0089 | 0.0128 | 0.0167 | 64% |
| Mg–As | 2.658 | 1 | 0.0039 | 0.0045 | 0.0063 | 0.0086 | 0.0123 | 0.0161 | 68% |
| Mg–As | 2.666 | 1 | 0.0044 | 0.0051 | 0.0074 | 0.0103 | 0.0148 | 0.0195 | 68% |
| Mg–As | 2.694 | 1 | 0.0044 | 0.0050 | 0.0073 | 0.0101 | 0.0146 | 0.0192 | 66% |
| Mg–As | 2.705 | 1 | 0.0043 | 0.0050 | 0.0074 | 0.0102 | 0.0147 | 0.0193 | 72% |
| Mg–As | 2.722 | 1 | 0.0043 | 0.0050 | 0.0073 | 0.0102 | 0.0146 | 0.0192 | 61% |
| Ba–Mg | 3.593 | 1 | 0.0042 | 0.0059 | 0.0095 | 0.0134 | 0.0196 | 0.0259 | 50% |
| Ba–Mg | 3.673 | 1 | 0.0041 | 0.0059 | 0.0094 | 0.0134 | 0.0196 | 0.0259 | 48% |
| Ba–Mg | 3.805 | 1 | 0.0046 | 0.0072 | 0.0120 | 0.0173 | 0.0255 | 0.0337 | 38% |
| Ba–Mg | 3.880 | 1 | 0.0044 | 0.0066 | 0.0108 | 0.0154 | 0.0226 | 0.0299 | 41% |
| Ba–Mg | 3.887 | 1 | 0.0043 | 0.0062 | 0.0100 | 0.0143 | 0.0209 | 0.0276 | 41% |
| Ba–Mg | 3.890 | 1 | 0.0049 | 0.0075 | 0.0126 | 0.0182 | 0.0268 | 0.0355 | 40% |
| Ba–Mg | 3.956 | 1 | 0.0046 | 0.0071 | 0.0118 | 0.0169 | 0.0248 | 0.0328 | 43% |
| Ba–Mg | 4.007 | 1 | 0.0045 | 0.0066 | 0.0108 | 0.0154 | 0.0226 | 0.0299 | 40% |
| Ba–Mg | 4.061 | 1 | 0.0052 | 0.0087 | 0.0150 | 0.0217 | 0.0320 | 0.0425 | 34% |
| Ba–Mg | 4.152 | 1 | 0.0046 | 0.0071 | 0.0118 | 0.0170 | 0.0250 | 0.0331 | 38% |
| Ba–Mg | 4.154 | 1 | 0.0048 | 0.0080 | 0.0137 | 0.0198 | 0.0291 | 0.0386 | 33% |
| Ba–Mg | 4.202 | 1 | 0.0051 | 0.0090 | 0.0156 | 0.0226 | 0.0333 | 0.0442 | 31% |
| Ba–Mg | 4.225 | 1 | 0.0050 | 0.0087 | 0.0151 | 0.0220 | 0.0324 | 0.0430 | 33% |
| Ba–Mg | 4.262 | 1 | 0.0051 | 0.0083 | 0.0141 | 0.0205 | 0.0301 | 0.0399 | 31% |
| Ba–Cl | 3.006 | 1 | 0.0033 | 0.0043 | 0.0069 | 0.0098 | 0.0143 | 0.0189 | 70% |
| Ba–Cl | 3.017 | 1 | 0.0034 | 0.0042 | 0.0064 | 0.0091 | 0.0132 | 0.0175 | 70% |
| Ba–Cl | 3.043 | 1 | 0.0036 | 0.0045 | 0.0071 | 0.0101 | 0.0148 | 0.0195 | 68% |
| Ba–Cl | 3.056 | 1 | 0.0037 | 0.0049 | 0.0079 | 0.0113 | 0.0165 | 0.0218 | 68% |
| Ba–Cl | 3.064 | 1 | 0.0037 | 0.0048 | 0.0076 | 0.0108 | 0.0159 | 0.0210 | 66% |
| Ba–Cl | 3.069 | 1 | 0.0038 | 0.0049 | 0.0078 | 0.0111 | 0.0163 | 0.0215 | 66% |
| Ba–Cl | 3.069 | 1 | 0.0036 | 0.0048 | 0.0078 | 0.0111 | 0.0162 | 0.0214 | 65% |
| Ba–Cl | 3.070 | 1 | 0.0037 | 0.0048 | 0.0077 | 0.0110 | 0.0161 | 0.0213 | 66% |
| Ba–Cl | 3.073 | 1 | 0.0036 | 0.0047 | 0.0075 | 0.0107 | 0.0157 | 0.0207 | 61% |
| Ba–Cl | 3.074 | 1 | 0.0038 | 0.0049 | 0.0079 | 0.0113 | 0.0165 | 0.0218 | 64% |
| Ba–Cl | 3.079 | 1 | 0.0037 | 0.0047 | 0.0075 | 0.0107 | 0.0156 | 0.0207 | 63% |
| Ba–Cl | 3.080 | 1 | 0.0037 | 0.0047 | 0.0076 | 0.0108 | 0.0158 | 0.0209 | 62% |
| Ba–Cl | 3.082 | 1 | 0.0039 | 0.0053 | 0.0086 | 0.0123 | 0.0181 | 0.0239 | 68% |
| Ba–Cl | 3.082 | 1 | 0.0037 | 0.0050 | 0.0081 | 0.0115 | 0.0169 | 0.0223 | 60% |
| Ba–Cl | 3.082 | 1 | 0.0036 | 0.0047 | 0.0076 | 0.0108 | 0.0158 | 0.0208 | 61% |
| Ba–Cl | 3.084 | 1 | 0.0038 | 0.0049 | 0.0079 | 0.0112 | 0.0164 | 0.0217 | 63% |
| Ba–Cl | 3.085 | 1 | 0.0039 | 0.0049 | 0.0079 | 0.0113 | 0.0166 | 0.0220 | 68% |
| Ba–Cl | 3.087 | 1 | 0.0038 | 0.0050 | 0.0081 | 0.0116 | 0.0169 | 0.0224 | 62% |
| Ba–Cl | 3.088 | 1 | 0.0036 | 0.0047 | 0.0075 | 0.0107 | 0.0157 | 0.0207 | 61% |
| Ba–Cl | 3.093 | 1 | 0.0040 | 0.0053 | 0.0087 | 0.0124 | 0.0182 | 0.0241 | 68% |
| Ba–Cl | 3.097 | 1 | 0.0040 | 0.0053 | 0.0086 | 0.0124 | 0.0182 | 0.0241 | 66% |
| Ba–Cl | 3.105 | 1 | 0.0040 | 0.0054 | 0.0088 | 0.0126 | 0.0185 | 0.0245 | 61% |
| Ba–Cl | 3.108 | 1 | 0.0040 | 0.0054 | 0.0089 | 0.0127 | 0.0187 | 0.0247 | 58% |
| Ba–Cl | 3.113 | 1 | 0.0041 | 0.0056 | 0.0092 | 0.0132 | 0.0194 | 0.0257 | 59% |
| Ba–Cl | 3.117 | 1 | 0.0041 | 0.0056 | 0.0092 | 0.0133 | 0.0195 | 0.0258 | 58% |
| Ba–Cl | 3.117 | 1 | 0.0041 | 0.0055 | 0.0092 | 0.0132 | 0.0193 | 0.0256 | 57% |
| Ba–Cl | 3.121 | 1 | 0.0040 | 0.0054 | 0.0089 | 0.0127 | 0.0187 | 0.0248 | 58% |
| Ba–Cl | 3.122 | 1 | 0.0041 | 0.0055 | 0.0091 | 0.0131 | 0.0193 | 0.0256 | 58% |
| Ba–Cl | 3.124 | 1 | 0.0043 | 0.0061 | 0.0103 | 0.0149 | 0.0220 | 0.0291 | 55% |
| Ba–Cl | 3.125 | 1 | 0.0041 | 0.0056 | 0.0094 | 0.0134 | 0.0198 | 0.0262 | 58% |
| Ba–Cl | 3.126 | 1 | 0.0040 | 0.0054 | 0.0089 | 0.0127 | 0.0187 | 0.0247 | 56% |
| Ba–Cl | 3.127 | 1 | 0.0042 | 0.0057 | 0.0094 | 0.0135 | 0.0198 | 0.0263 | 57% |
| Ba–Cl | 3.127 | 1 | 0.0041 | 0.0056 | 0.0093 | 0.0134 | 0.0197 | 0.0261 | 57% |
| Ba–Cl | 3.131 | 1 | 0.0040 | 0.0056 | 0.0092 | 0.0132 | 0.0195 | 0.0258 | 55% |
| Ba–Cl | 3.137 | 1 | 0.0041 | 0.0056 | 0.0093 | 0.0134 | 0.0197 | 0.0261 | 57% |
| Ba–Cl | 3.137 | 1 | 0.0041 | 0.0057 | 0.0094 | 0.0135 | 0.0199 | 0.0263 | 56% |
| Ba–Cl | 3.143 | 1 | 0.0042 | 0.0058 | 0.0096 | 0.0138 | 0.0203 | 0.0269 | 53% |
| Ba–Cl | 3.143 | 1 | 0.0042 | 0.0059 | 0.0098 | 0.0142 | 0.0209 | 0.0276 | 57% |
| Ba–Cl | 3.145 | 1 | 0.0044 | 0.0063 | 0.0107 | 0.0155 | 0.0228 | 0.0302 | 60% |
| Ba–Cl | 3.147 | 1 | 0.0044 | 0.0062 | 0.0104 | 0.0150 | 0.0221 | 0.0293 | 56% |
| Ba–Cl | 3.150 | 1 | 0.0046 | 0.0069 | 0.0118 | 0.0172 | 0.0254 | 0.0337 | 58% |
| Ba–Cl | 3.151 | 1 | 0.0043 | 0.0061 | 0.0103 | 0.0149 | 0.0219 | 0.0290 | 54% |
| Ba–Cl | 3.154 | 1 | 0.0043 | 0.0061 | 0.0102 | 0.0148 | 0.0217 | 0.0288 | 56% |
| Ba–Cl | 3.154 | 1 | 0.0044 | 0.0062 | 0.0105 | 0.0151 | 0.0223 | 0.0296 | 54% |
| Ba–Cl | 3.156 | 1 | 0.0043 | 0.0060 | 0.0101 | 0.0146 | 0.0215 | 0.0285 | 53% |
| Ba–Cl | 3.165 | 1 | 0.0044 | 0.0062 | 0.0105 | 0.0152 | 0.0224 | 0.0297 | 52% |
| Ba–Cl | 3.165 | 1 | 0.0045 | 0.0065 | 0.0111 | 0.0160 | 0.0237 | 0.0314 | 59% |
| Ba–Cl | 3.166 | 1 | 0.0047 | 0.0070 | 0.0120 | 0.0175 | 0.0258 | 0.0343 | 58% |
| Ba–Cl | 3.166 | 1 | 0.0044 | 0.0064 | 0.0108 | 0.0156 | 0.0230 | 0.0305 | 51% |
| Ba–Cl | 3.167 | 1 | 0.0045 | 0.0066 | 0.0113 | 0.0163 | 0.0241 | 0.0319 | 53% |
| Ba–Cl | 3.167 | 1 | 0.0044 | 0.0064 | 0.0108 | 0.0156 | 0.0231 | 0.0306 | 51% |
| Ba–Cl | 3.167 | 1 | 0.0046 | 0.0069 | 0.0118 | 0.0172 | 0.0254 | 0.0337 | 58% |
| Ba–Cl | 3.168 | 1 | 0.0043 | 0.0062 | 0.0104 | 0.0150 | 0.0221 | 0.0292 | 52% |
| Ba–Cl | 3.170 | 1 | 0.0045 | 0.0065 | 0.0111 | 0.0160 | 0.0236 | 0.0313 | 52% |
| Ba–Cl | 3.171 | 1 | 0.0043 | 0.0064 | 0.0109 | 0.0158 | 0.0232 | 0.0308 | 49% |
| Ba–Cl | 3.175 | 1 | 0.0047 | 0.0073 | 0.0126 | 0.0184 | 0.0271 | 0.0360 | 51% |
| Ba–Cl | 3.179 | 1 | 0.0044 | 0.0065 | 0.0109 | 0.0158 | 0.0234 | 0.0310 | 49% |
| Ba–Cl | 3.184 | 1 | 0.0047 | 0.0070 | 0.0120 | 0.0174 | 0.0258 | 0.0342 | 50% |
| Ba–Cl | 3.186 | 1 | 0.0046 | 0.0069 | 0.0119 | 0.0172 | 0.0255 | 0.0338 | 50% |
| Ba–Cl | 3.188 | 1 | 0.0046 | 0.0069 | 0.0118 | 0.0171 | 0.0252 | 0.0334 | 47% |
| Ba–Cl | 3.194 | 1 | 0.0046 | 0.0068 | 0.0116 | 0.0168 | 0.0248 | 0.0328 | 49% |
| Ba–Cl | 3.194 | 1 | 0.0047 | 0.0068 | 0.0116 | 0.0168 | 0.0248 | 0.0329 | 51% |
| Ba–Cl | 3.195 | 1 | 0.0048 | 0.0071 | 0.0123 | 0.0179 | 0.0264 | 0.0350 | 50% |
| Ba–Cl | 3.200 | 1 | 0.0047 | 0.0069 | 0.0118 | 0.0171 | 0.0253 | 0.0336 | 50% |
| Ba–Cl | 3.202 | 1 | 0.0046 | 0.0069 | 0.0119 | 0.0173 | 0.0256 | 0.0339 | 56% |
| Ba–Cl | 3.204 | 1 | 0.0047 | 0.0070 | 0.0120 | 0.0175 | 0.0258 | 0.0342 | 47% |
| Ba–Cl | 3.207 | 1 | 0.0043 | 0.0065 | 0.0110 | 0.0159 | 0.0234 | 0.0311 | 44% |
| Ba–Cl | 3.207 | 1 | 0.0048 | 0.0072 | 0.0124 | 0.0180 | 0.0265 | 0.0352 | 47% |
| Ba–Cl | 3.227 | 1 | 0.0050 | 0.0076 | 0.0132 | 0.0192 | 0.0284 | 0.0377 | 46% |
| Ba–Cl | 3.235 | 1 | 0.0051 | 0.0079 | 0.0137 | 0.0200 | 0.0296 | 0.0393 | 44% |
| Ba–Cl | 3.243 | 1 | 0.0049 | 0.0076 | 0.0133 | 0.0194 | 0.0287 | 0.0380 | 41% |
| Ba–Cl | 3.250 | 1 | 0.0056 | 0.0095 | 0.0170 | 0.0248 | 0.0369 | 0.0490 | 44% |
| Ba–Cl | 3.253 | 1 | 0.0045 | 0.0075 | 0.0131 | 0.0190 | 0.0281 | 0.0373 | 36% |
| Ba–Cl | 3.263 | 1 | 0.0055 | 0.0092 | 0.0164 | 0.0240 | 0.0357 | 0.0474 | 37% |
| Ba–Cl | 3.264 | 1 | 0.0052 | 0.0082 | 0.0145 | 0.0212 | 0.0313 | 0.0416 | 42% |
| Ba–Cl | 3.321 | 1 | 0.0056 | 0.0101 | 0.0182 | 0.0267 | 0.0397 | 0.0527 | 23% |
| Ba–Cl | 3.335 | 1 | 0.0062 | 0.0112 | 0.0203 | 0.0298 | 0.0443 | 0.0589 | 29% |
| Ba–Cl | 3.338 | 1 | 0.0081 | 0.0180 | 0.0340 | 0.0503 | 0.0751 | 0.1000 | 29% |
| Ba–Cl | 3.349 | 1 | 0.0057 | 0.0099 | 0.0177 | 0.0260 | 0.0386 | 0.0513 | 24% |
| Ba–Cl | 3.352 | 1 | 0.0062 | 0.0112 | 0.0203 | 0.0298 | 0.0443 | 0.0589 | 28% |
| Ba–Cl | 3.368 | 1 | 0.0055 | 0.0101 | 0.0183 | 0.0268 | 0.0398 | 0.0529 | 24% |
| Ba–Cl | 3.461 | 1 | 0.0093 | 0.0231 | 0.0441 | 0.0656 | 0.0980 | 0.1305 | −1% |
| Ba–Cl | 3.469 | 1 | 0.0067 | 0.0145 | 0.0269 | 0.0398 | 0.0593 | 0.0789 | 6% |
| Ba–Cl | 3.620 | 1 | 0.0084 | 0.0201 | 0.0382 | 0.0566 | 0.0846 | 0.1126 | −13% |
| Ba–As | 3.220 | 1 | 0.0026 | 0.0038 | 0.0065 | 0.0093 | 0.0138 | 0.0183 | 60% |
| Ba–As | 3.348 | 1 | 0.0031 | 0.0052 | 0.0092 | 0.0135 | 0.0200 | 0.0266 | 53% |
| Ba–As | 3.379 | 1 | 0.0033 | 0.0059 | 0.0106 | 0.0156 | 0.0232 | 0.0308 | 56% |
| Ba–As | 3.387 | 1 | 0.0033 | 0.0058 | 0.0105 | 0.0154 | 0.0229 | 0.0304 | 48% |
| Ba–As | 3.394 | 1 | 0.0032 | 0.0054 | 0.0095 | 0.0140 | 0.0207 | 0.0275 | 54% |
| Ba–As | 3.454 | 1 | 0.0038 | 0.0075 | 0.0138 | 0.0204 | 0.0304 | 0.0404 | 43% |
| Ba–As | 3.546 | 1 | 0.0039 | 0.0079 | 0.0145 | 0.0214 | 0.0319 | 0.0425 | 30% |
| Ba–As | 3.580 | 1 | 0.0041 | 0.0085 | 0.0158 | 0.0233 | 0.0348 | 0.0463 | 23% |
| Ba–As | 3.661 | 1 | 0.0043 | 0.0094 | 0.0176 | 0.0261 | 0.0389 | 0.0518 | 19% |
| Ba–As | 3.756 | 1 | 0.0047 | 0.0107 | 0.0203 | 0.0301 | 0.0449 | 0.0598 | 15% |

Where a shell is narrow, a measurement sees its thermal σ² and the static variance of its lengths added together. By kind, and split at any gap of over 0.2 Å, these are:

| Pair | Contacts in the primitive cell | Mean length (Å) | Static variance (Å²) | Thermal σ² at 20 K (Å²) | At 300 K | Range of lengths (Å) | Range of σ² at 300 K |
| --- | --- | --- | --- | --- | --- | --- | --- |
| Be–Be | 1 | 2.545 | 0.0000 | 0.0088 | 0.0141 | 2.545 to 2.545 | 0.0141 to 0.0141 |
| Mg–Be | 1 | 2.791 | 0.0000 | 0.0073 | 0.0136 | 2.791 to 2.791 | 0.0136 to 0.0136 |
| Be–Cl | 1 | 2.139 | 0.0000 | 0.0062 | 0.0099 | 2.139 to 2.139 | 0.0099 to 0.0099 |
| Be–As | 6 | 2.261 | 0.0091 | 0.0048 | 0.0072 | 2.175 to 2.415 | 0.0052 to 0.0121 |
| Ba–Be from 3.57 Å | 4 | 3.712 | 0.0076 | 0.0070 | 0.0199 | 3.568 to 3.801 | 0.0186 to 0.0220 |
| Ba–Be from 4.04 Å | 2 | 4.082 | 0.0013 | 0.0069 | 0.0197 | 4.045 to 4.118 | 0.0188 to 0.0206 |
| Ba–Be from 4.43 Å | 2 | 4.481 | 0.0022 | 0.0072 | 0.0262 | 4.434 to 4.528 | 0.0260 to 0.0265 |
| Mg–Cl | 7 | 2.380 | 0.0013 | 0.0037 | 0.0064 | 2.319 to 2.428 | 0.0052 to 0.0080 |
| Mg–As | 21 | 2.626 | 0.0022 | 0.0037 | 0.0077 | 2.547 to 2.722 | 0.0057 to 0.0103 |
| Ba–Mg | 14 | 3.982 | 0.0398 | 0.0047 | 0.0177 | 3.593 to 4.262 | 0.0134 to 0.0226 |
| Ba–Cl | 84 | 3.169 | 0.0103 | 0.0045 | 0.0172 | 3.006 to 3.620 | 0.0091 to 0.0656 |
| Ba–As | 10 | 3.473 | 0.0235 | 0.0036 | 0.0189 | 3.220 to 3.756 | 0.0093 to 0.0301 |

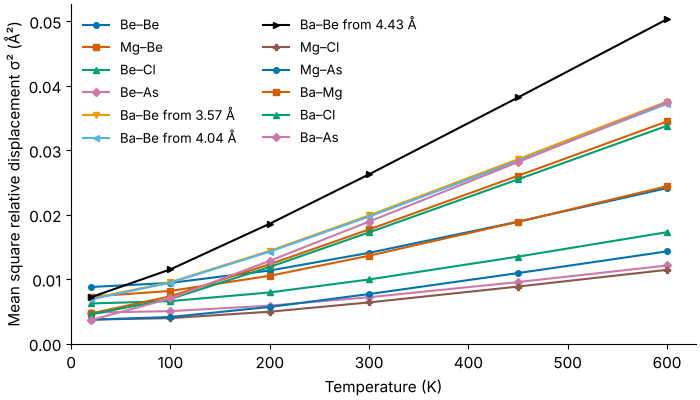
The mean σ² of each kind of near contact in F2. A stiff bond has a small value that rises slowly.

#### Pair distribution

Every pair within 13.5 Å adds a Gaussian of variance σ² at its distance. With ρᵢⱼ(r) the pairs of two elements per Å and per atom, each counted from both of its atoms, ρ the atoms per Å³ and w an element's weight, G(r) = Σ wᵢ·wⱼ·ρᵢⱼ(r)/(⟨w⟩²·r) − 4πr·ρ. Here ρ = 1/28.385. For X-rays w is taken as the atomic number, and for neutrons it is the natural element's scattering length in pymatgen's table. At 300 K, in 1/Å²:

| r (Å) | X-rays | neutrons |
| --- | --- | --- |
| 1.20 | −0.53 | −0.53 |
| 1.30 | −0.58 | −0.58 |
| 1.40 | −0.62 | −0.62 |
| 1.50 | −0.66 | −0.66 |
| 1.60 | −0.71 | −0.71 |
| 1.70 | −0.75 | −0.75 |
| 1.80 | −0.80 | −0.80 |
| 1.90 | −0.84 | −0.83 |
| 2.00 | −0.88 | −0.83 |
| 2.10 | −0.89 | −0.66 |
| 2.20 | −0.88 | −0.49 |
| 2.30 | −0.87 | −0.43 |
| 2.40 | −0.85 | −0.40 |
| 2.50 | −0.69 | −0.42 |
| 2.60 | −0.44 | −0.25 |
| 2.70 | −0.71 | −0.60 |
| 2.80 | −0.98 | −0.96 |
| 2.90 | −0.49 | −0.72 |
| 3.00 | 1.13 | 0.33 |
| 3.10 | 2.61 | 1.34 |
| 3.20 | 2.34 | 1.26 |
| 3.30 | 1.15 | 0.73 |
| 3.40 | 0.35 | 0.70 |
| 3.50 | 0.03 | 1.12 |
| 3.60 | −0.19 | 1.33 |
| 3.70 | −0.42 | 1.04 |
| 3.80 | −0.59 | 0.48 |
| 3.90 | −0.64 | 0.03 |
| 4.00 | −0.53 | −0.19 |
| 4.10 | −0.47 | −0.30 |
| 4.20 | −0.64 | −0.45 |
| 4.30 | −0.86 | −0.60 |
| 4.40 | −0.92 | −0.70 |
| 4.50 | −0.93 | −0.80 |
| 4.60 | −0.95 | −0.88 |
| 4.70 | −0.84 | −0.83 |
| 4.80 | −0.38 | −0.57 |
| 4.90 | 0.54 | −0.07 |
| 5.00 | 1.81 | 0.57 |
| 5.10 | 2.69 | 0.99 |
| 5.20 | 2.38 | 0.85 |
| 5.30 | 1.16 | 0.25 |
| 5.40 | −0.07 | −0.40 |
| 5.50 | −0.78 | −0.75 |
| 5.60 | −0.90 | −0.71 |
| 5.70 | −0.53 | −0.36 |
| 5.80 | 0.20 | 0.17 |
| 5.90 | 1.00 | 0.67 |
| 6.00 | 1.49 | 0.97 |
| 6.10 | 1.43 | 1.03 |
| 6.20 | 0.93 | 0.91 |
| 6.30 | 0.29 | 0.65 |
| 6.40 | −0.25 | 0.33 |
| 6.50 | −0.63 | −0.01 |
| 6.60 | −0.88 | −0.32 |
| 6.70 | −1.03 | −0.53 |
| 6.80 | −1.07 | −0.64 |
| 6.90 | −1.01 | −0.67 |
| 7.00 | −0.76 | −0.61 |
| 7.10 | −0.36 | −0.47 |
| 7.20 | −0.12 | −0.40 |
| 7.30 | −0.25 | −0.54 |
| 7.40 | −0.57 | −0.75 |
| 7.50 | −0.77 | −0.85 |
| 7.60 | −0.67 | −0.69 |
| 7.70 | −0.28 | −0.25 |
| 7.80 | 0.22 | 0.36 |
| 7.90 | 0.60 | 0.96 |
| 8.00 | 0.65 | 1.34 |

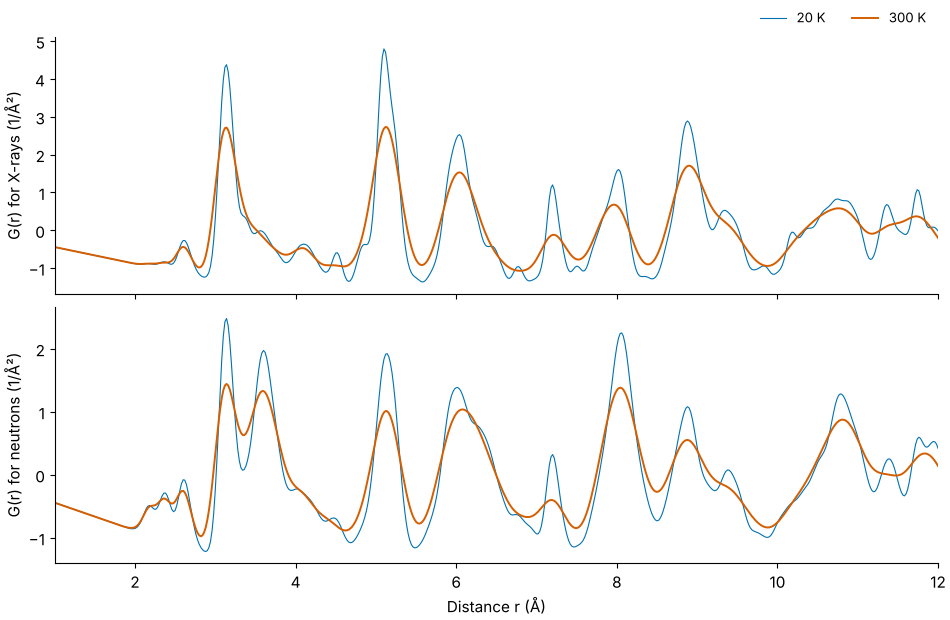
The reduced pair distribution function of F2 at 20 and 300 K, weighted for X-rays and for neutrons. The peaks' widths come from harmonic vibration alone, with no instrument's blur.

#### Kinetic energies and isotopes

An atom's kinetic energy K is half of its share of every mode's energy, and its mean force constant is its mass times its mean square angular frequency. K exceeds the classical 3kT/2 by an amount that, when hot, goes as the force constant over the mass, so among one element's sites the stiffest draws the heavy isotopes most. Modes too soft to count elsewhere are given their classical energy here. For a nominal isotope one unit heavier than the element's mean mass m, whether or not it has one, ln β = (K/kT − 3/2)/(m + 1), to first order in the mass. For the first site below at 300 K that is (50.550/25.852 − 1.5)/(9.01 + 1) = 45.48×10⁻³. Between two phases at equilibrium the difference of their 1000 ln β is the vibrational part of the fractionation, per thousand. In the heaviest elements the nucleus's size matters more.

| Element | Atoms | Nearest neighbour (Å) | K at 20 K (meV) | K at 300 K | K at 600 K | Force constant (N/m) | 1000 ln β at 300 K | At 600 K |
| --- | --- | --- | --- | --- | --- | --- | --- | --- |
| Be | 1 | 2.139 | 37.308 | 50.550 | 83.749 | 90 | 45.48 | 11.96 |
| Be | 1 | 2.175 | 42.539 | 54.218 | 85.855 | 122 | 59.65 | 16.03 |
| Mg | 1 | 2.387 | 21.972 | 43.290 | 79.865 | 90 | 6.90 | 1.76 |
| Mg | 1 | 2.414 | 22.942 | 43.611 | 80.030 | 96 | 7.39 | 1.89 |
| Mg | 1 | 2.428 | 22.090 | 43.362 | 79.903 | 91 | 7.01 | 1.79 |
| Mg | 1 | 2.361 | 23.290 | 43.895 | 80.184 | 102 | 7.82 | 2.01 |
| Mg | 1 | 2.406 | 22.913 | 43.644 | 80.048 | 97 | 7.44 | 1.90 |
| Mg | 1 | 2.348 | 23.859 | 44.082 | 80.280 | 106 | 8.11 | 2.08 |
| Mg | 1 | 2.319 | 24.329 | 44.367 | 80.437 | 112 | 8.54 | 2.20 |
| Cl | 1 | 2.361 | 14.042 | 40.853 | 78.611 | 60 | 2.20 | 0.56 |
| Cl | 1 | 2.428 | 13.349 | 40.564 | 78.460 | 51 | 1.90 | 0.48 |
| Cl | 1 | 3.126 | 13.450 | 40.407 | 78.377 | 46 | 1.73 | 0.44 |
| Cl | 1 | 3.082 | 13.936 | 40.536 | 78.442 | 50 | 1.87 | 0.47 |
| Cl | 1 | 3.154 | 12.408 | 40.175 | 78.259 | 40 | 1.48 | 0.37 |
| Cl | 1 | 3.127 | 12.960 | 40.299 | 78.322 | 43 | 1.61 | 0.41 |
| Cl | 1 | 2.387 | 13.776 | 40.723 | 78.543 | 56 | 2.06 | 0.52 |
| Cl | 1 | 2.414 | 13.099 | 40.530 | 78.444 | 50 | 1.86 | 0.47 |
| Cl | 1 | 3.073 | 14.481 | 40.696 | 78.524 | 55 | 2.04 | 0.51 |
| Cl | 1 | 3.069 | 13.854 | 40.524 | 78.436 | 50 | 1.85 | 0.47 |
| Cl | 1 | 3.064 | 14.015 | 40.555 | 78.452 | 50 | 1.89 | 0.48 |
| Cl | 1 | 3.056 | 15.238 | 40.886 | 78.620 | 60 | 2.24 | 0.56 |
| Cl | 1 | 3.074 | 13.865 | 40.522 | 78.435 | 50 | 1.85 | 0.47 |
| Cl | 1 | 3.082 | 14.066 | 40.580 | 78.465 | 51 | 1.91 | 0.48 |
| Cl | 1 | 2.406 | 13.720 | 40.694 | 78.528 | 55 | 2.03 | 0.52 |
| Cl | 1 | 3.017 | 15.433 | 40.931 | 78.643 | 61 | 2.28 | 0.58 |
| Cl | 1 | 2.139 | 13.720 | 40.642 | 78.501 | 53 | 1.98 | 0.50 |
| Cl | 1 | 2.319 | 13.160 | 40.941 | 78.664 | 63 | 2.30 | 0.59 |
| Cl | 1 | 3.117 | 13.785 | 40.498 | 78.423 | 49 | 1.83 | 0.46 |
| Cl | 1 | 3.143 | 12.910 | 40.284 | 78.314 | 43 | 1.60 | 0.40 |
| Cl | 1 | 3.043 | 14.892 | 40.793 | 78.573 | 57 | 2.14 | 0.54 |
| Cl | 1 | 3.105 | 13.472 | 40.416 | 78.381 | 46 | 1.74 | 0.44 |
| Cl | 1 | 3.093 | 13.599 | 40.455 | 78.401 | 48 | 1.78 | 0.45 |
| Cl | 1 | 2.348 | 13.751 | 40.847 | 78.610 | 60 | 2.20 | 0.56 |
| As | 1 | 2.568 | 13.912 | 40.809 | 78.587 | 123 | 1.03 | 0.26 |
| As | 1 | 2.547 | 14.734 | 41.114 | 78.744 | 142 | 1.19 | 0.30 |
| As | 1 | 2.175 | 13.779 | 40.934 | 78.663 | 133 | 1.10 | 0.28 |
| As | 1 | 2.181 | 13.150 | 40.736 | 78.559 | 120 | 1.00 | 0.26 |
| As | 1 | 2.360 | 13.935 | 40.808 | 78.587 | 123 | 1.03 | 0.26 |
| As | 1 | 2.177 | 13.974 | 40.994 | 78.696 | 137 | 1.13 | 0.29 |
| Ba | 1 | 3.069 | 8.266 | 39.466 | 77.902 | 75 | 0.19 | 0.05 |
| Ba | 1 | 3.070 | 7.841 | 39.402 | 77.869 | 68 | 0.17 | 0.04 |
| Ba | 1 | 3.056 | 7.676 | 39.395 | 77.866 | 68 | 0.17 | 0.04 |
| Ba | 1 | 3.017 | 7.841 | 39.417 | 77.878 | 70 | 0.18 | 0.04 |
| Ba | 1 | 3.082 | 7.967 | 39.407 | 77.872 | 69 | 0.18 | 0.04 |
| Ba | 1 | 3.073 | 8.414 | 39.493 | 77.915 | 78 | 0.20 | 0.05 |
| Ba | 1 | 3.084 | 7.779 | 39.390 | 77.864 | 67 | 0.17 | 0.04 |
| Ba | 1 | 3.043 | 8.065 | 39.461 | 77.900 | 75 | 0.19 | 0.05 |
| Ba | 1 | 3.088 | 8.086 | 39.430 | 77.884 | 71 | 0.18 | 0.05 |
| Ba | 1 | 3.006 | 8.082 | 39.459 | 77.898 | 75 | 0.19 | 0.05 |
| Ba | 1 | 3.124 | 6.690 | 39.219 | 77.777 | 48 | 0.12 | 0.03 |
| Ba | 1 | 3.097 | 7.695 | 39.364 | 77.851 | 64 | 0.16 | 0.04 |

### Limits

As a test, six supercells were drawn from the harmonic phonons' own distribution of displacements, with zero-point motion. This is the rms force that the harmonic constants miss in them, as a share of the whole, at the first of 100, 300 and 600 K where it passes 40%. The test's supercell is smaller than the phonons', and has harmonic constants of its own. A large share need not shift an element's mean frequency much.

| T (K) | All atoms of F2 | Be | Mg | Cl | As | Ba |
| --- | --- | --- | --- | --- | --- | --- |
| 600 | 46% | 38% | 36% | 49% | 34% | 53% |

The motion is harmonic, so the peaks are symmetric. These values have no error bar of their own. In F2 46% of the rms force at 600 K isn't harmonic, so its values at that temperature and above are rough. No separate long-range electric term is added to the phonons, so the splitting of longitudinal from transverse optical modes is missing at Γ and rough near it. A shell ends at the widest gap in its distances that begins within 1.35 times the shortest. For loose contacts a small change of structure can move that end far, so their counts and means can't be compared between polymorphs. The Be–Be contacts stop at 2.545 Å, and the next is at 6.023 Å.

## Optical properties of Ba12Mg7Be2As6Cl24 in polymorph F2

Values are for ordering F2-1 (P1) alone. It stands for 100% of this polymorph's weight at 300 K, which includes any orderings that have no DFT of their own.

#### Set-up

The cell has 51 atoms, and these vectors in Å, which fix the axes x, y and z and all fractional coordinates: a₁ = (7.1978, -0.0023, 0.0006); a₂ = (0.1900, 11.7790, -0.0030); a₃ = (1.6006, 2.2458, 17.1938). The ground state is that of r²SCAN+rVV10 in VASP, at 600 eV on a 3×2×1 mesh, with 396 valence electrons.

```
       N       E                     dE             d eps       ncg     rms          rms(c)
DAV:   1    -0.702657681509E+03   -0.70266E+03   -0.13019E+01  2224   0.107E+01    0.401E+00
DAV:   2    -0.702687837178E+03   -0.30156E-01   -0.96167E-01  3080   0.392E+00    0.294E+00
DAV:   3    -0.702654646933E+03    0.33190E-01   -0.17512E-01  2728   0.116E+00    0.563E-01
DAV:   4    -0.702657304201E+03   -0.26573E-02   -0.46243E-02  2720   0.686E-01    0.332E-01
DAV:   5    -0.702657150071E+03    0.15413E-03   -0.45129E-03  3312   0.264E-01    0.239E-01
DAV:   6    -0.702656772745E+03    0.37733E-03   -0.12324E-03  2616   0.972E-02    0.950E-02
DAV:   7    -0.702656749050E+03    0.23695E-04   -0.57553E-04  2768   0.681E-02    0.475E-02
DAV:   8    -0.702656734633E+03    0.14417E-04   -0.14791E-04  2592   0.370E-02
   1 F= -.70265673E+03 E0= -.70265673E+03  d E =-.522423E-20
```

Its density was then held while many empty bands were found on other meshes. ε₂ is the sum of the squared dipoles of all the vertical transitions at each energy, broadened by Gaussians of 0.1 eV, since tetrahedra need too much memory in so large a cell. This treats electrons and holes as independent, so it has no excitons, no local fields and no transitions that need a phonon. These are the optical run's main settings.

```
ENCUT = 600
NBANDS = 597
ISMEAR = 0
SIGMA = 0.1
METAGGA = R2SCAN
LUSE_VDW = True
BPARAM = 11.95
CPARAM = 0.0093
ICHARG = 11
LOPTICS = True
OMEGAMAX = 120
NEDOS = 12001
CSHIFT = 1e-06
```

#### Convergence

Both meshes are moved off Γ by half a step, along each axis that has more than one point. A point that lies right on a light band's edge gives that edge too much weight, and here the edge is at Γ.

On the 3×2×1 mesh VASP's real part begins with the static tensor:

```
  frequency dependent      REAL DIELECTRIC FUNCTION (independent particle, no local field effects) density-density
     E(ev)        X           Y           Z
    0.000000    4.302790    4.267428    3.911474
```

On the 4×3×2 mesh VASP's real part begins with the static tensor:

```
  frequency dependent      REAL DIELECTRIC FUNCTION (independent particle, no local field effects) density-density
     E(ev)        X           Y           Z
    0.000000    4.315037    4.320124    3.907944
```

| Mesh | Distinct points | Bands | Complete to (eV) | Least direct gap (eV) | ε₁(0) along x | Along y | Along z | Mean |
| --- | --- | --- | --- | --- | --- | --- | --- | --- |
| 3×2×1 | 3 | 608 | 18.7 | 2.481 | 4.302 | 4.267 | 3.911 | 4.160 |
| 4×3×2 | 12 | 608 | 18.58 | 2.402 | 4.314 | 4.319 | 3.908 | 4.180 |

A run is complete up to its top band's lowest level, measured from the valence top. VASP rounds the number of bands up to suit its processors, so two meshes can have unlike numbers. The finer mesh is the one used from here on. As a check, the static limit was also summed directly from the dipoles at the mesh's points, as ε = 1 + (8π e²/V) Σ w r²/ΔE, where r² is the squared dipole as a mean over x, y and z, with e² = 14.400 eV Å, V = 1457.79 Å³ and w each point's weight with its spins. That gives 4.181, against 4.181 from VASP. Up to 16 eV, where both runs are complete, this sum is 3.837 on the coarser mesh and 3.857 on the finer. The table shows how this sum and the oscillator strengths build up with the transitions' energy.

| Up to (eV) | ε₁(0) so far | Electrons' worth of strength |
| --- | --- | --- |
| 3 | 1.062 | 0.50 |
| 4 | 1.431 | 5.40 |
| 5 | 1.904 | 15.44 |
| 6 | 2.217 | 25.38 |
| 7 | 2.484 | 37.35 |
| 8 | 2.848 | 59.19 |
| 9 | 3.167 | 83.32 |
| 10 | 3.366 | 102.21 |
| 12 | 3.610 | 133.03 |
| 14 | 3.730 | 154.26 |
| 16 | 3.857 | 184.32 |
| 18 | 4.008 | 230.78 |
| 20 | 4.121 | 273.07 |
| 22 | 4.157 | 289.55 |
| 24 | 4.167 | 295.06 |
| 26 | 4.173 | 299.02 |
| 28 | 4.176 | 301.50 |
| 30 | 4.178 | 303.38 |
| all | 4.181 | 306.46 |

A complete set of bands would give about the cell's 396 electrons, so 90 are missing, all in transitions above 18.58 eV. One electron's strength at the energy ΔE adds (4π e² ħ²/mV)/ΔE² = 0.95 eV²/ΔE² to the static permittivity. So the permittivity here is too low, by at most 90 × 0.95/18.58² = 0.25, and by less as far as those transitions lie higher.

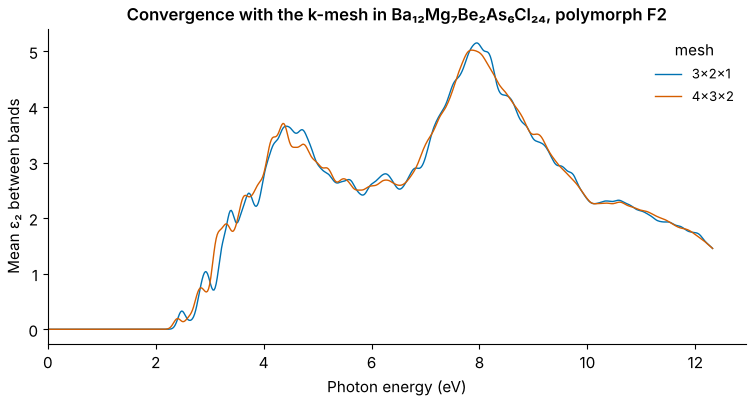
The mean ε₂ of transitions between bands on each k-mesh, as calculated, with no shift and no further smoothing.

#### The gap

The band edges were sought on the finer mesh and in a further run at the held density, at Γ and at the band edges' own points. These are VASP's levels in eV round the gap, where the edges and the least direct gap lie.

```
 k-point     2 :       0.0000    0.0000    0.0000
  band No.  band energies     occupation
    197       2.9981      2.00000
    198       3.3226      2.00000
    199       5.6623      0.00000
    200       5.8742      0.00000
 k-point     6 :       0.3750    0.5000    0.2500
  band No.  band energies     occupation
    197       2.6673      2.00000
    198       2.8477      2.00000
    199       5.6153      0.00000
    200       6.0000      0.00000
```

So r²SCAN+rVV10 has the valence top at Γ and the conduction bottom at (0.375, 0.5, 0.25), and its gap is 5.6153 − 3.3226 = 2.293 eV. The least direct gap is 2.340 eV, at Γ.

A semilocal functional tends to make gaps too narrow, so the levels were calculated again in the hybrid HSE06. A gap needs fewer k-points than a spectrum does. It was run at 500 eV on a 3×2×1 mesh, with the band edges' own points added at no weight where the mesh lacks them. r²SCAN was run first with the same settings and no rVV10, to give the starting orbitals and a gap to compare with.

```
 k-point     1 :       0.0000    0.0000    0.0000
  band No.  band energies     occupation
    197       3.0257      2.00000
    198       3.3485      2.00000
    199       5.7195      0.00000
    200       5.9624      0.00000
 k-point     5 :       0.3333    0.5000    0.5000
  band No.  band energies     occupation
    197       2.7302      2.00000
    198       2.9123      2.00000
    199       5.6766      0.00000
    200       6.1302      0.00000
```

Its gap is 5.6766 − 3.3485 = 2.328 eV, and its least direct gap among these few points 2.371 eV. The hybrid then took these settings and cycles.

```
ENCUT = 500
NBANDS = 256
GGA = PE
LHFCALC = True
HFSCREEN = 0.20787
PRECFOCK = Fast
```

```
       N       E                     dE             d eps       ncg     rms          rms(c)
DAV:   1    -0.263779884042E+03   -0.26378E+03   -0.16691E+01  3056   0.121E+01    0.693E+00
DAV:   2    -0.263870582526E+03   -0.90698E-01   -0.59690E-01  4016   0.305E+00    0.609E+00
DAV:   3    -0.263853872606E+03    0.16710E-01   -0.29694E-02  3920   0.536E-01    0.463E+00
DAV:   4    -0.263842423939E+03    0.11449E-01   -0.81342E-03  2768   0.199E-01    0.344E+00
DAV:   5    -0.263837439379E+03    0.49846E-02   -0.49348E-03  2464   0.192E-01    0.255E+00
DAV:   6    -0.263835250259E+03    0.21891E-02   -0.24171E-03  2352   0.217E-01    0.189E+00
DAV:   7    -0.263834274933E+03    0.97533E-03   -0.15226E-03  1872   0.189E-01    0.141E+00
DAV:   8    -0.263833847039E+03    0.42789E-03   -0.97112E-04  1760   0.201E-01
   1 F= -.26383385E+03 E0= -.26383385E+03  d E =-.585357E-11
```

These are its levels at every point that was run.

```
 k-point     1 :       0.0000    0.0000    0.0000
  band No.  band energies     occupation
    197       2.7559      2.00000
    198       3.0847      2.00000
    199       5.8050      0.00000
    200       5.9781      0.00000
 k-point     2 :       0.3333    0.0000    0.0000
  band No.  band energies     occupation
    197       2.6462      2.00000
    198       2.7963      2.00000
    199       5.8527      0.00000
    200       6.1336      0.00000
 k-point     3 :       0.0000    0.5000    0.0000
  band No.  band energies     occupation
    197       2.5774      2.00000
    198       2.7756      2.00000
    199       5.7936      0.00000
    200       6.2671      0.00000
 k-point     4 :       0.3333    0.5000    0.0000
  band No.  band energies     occupation
    197       2.4271      2.00000
    198       2.6095      2.00000
    199       5.7515      0.00000
    200       6.2190      0.00000
 k-point     5 :       0.3333    0.5000    0.5000
  band No.  band energies     occupation
    197       2.4269      2.00000
    198       2.6100      2.00000
    199       5.7509      0.00000
    200       6.2186      0.00000
```

The valence top lies at Γ and the conduction bottom at (0.333, 0.5, 0.5), so the gap is 5.7509 − 3.0847 = 2.666 eV. Among these points the least direct gap is 2.720 eV, at Γ. At the same settings the hybrid thus changes the gap by +0.338 eV. Those settings, with no rVV10, a lower cutoff and fewer points, take the gap from r²SCAN+rVV10's 2.293 to 2.328 eV, which no error bar here covers. Against the gap of the spectrum's own bands, HSE06's lies 2.6662 − 2.2927 = 0.3735 eV higher. Moving all their empty levels up by that puts their least direct gap at 2.340 + 0.373 = 2.71 eV.

For an error bar both were run again on a 2×1×1 mesh. First r²SCAN, then HSE06:

```
 k-point     1 :       0.0000    0.0000    0.0000
  band No.  band energies     occupation
    197       3.0345      2.00000
    198       3.3573      2.00000
    199       5.7270      0.00000
    200       5.9646      0.00000
 k-point     3 :       0.3333    0.5000    0.5000
  band No.  band energies     occupation
    197       2.7425      2.00000
    198       2.9255      2.00000
    199       5.6791      0.00000
    200       6.1322      0.00000
```

```
 k-point     1 :       0.0000    0.0000    0.0000
  band No.  band energies     occupation
    197       2.7558      2.00000
    198       3.0772      2.00000
    199       5.8166      0.00000
    200       5.9878      0.00000
 k-point     3 :       0.3333    0.5000    0.5000
  band No.  band energies     occupation
    197       2.4400      2.00000
    198       2.6249      2.00000
    199       5.7517      0.00000
    200       6.2208      0.00000
```

Here the gaps are 5.6791 − 3.3573 = 2.322 eV and 5.7517 − 3.0772 = 2.674 eV, so the hybrid's change is +0.353 eV. HSE06's gaps on the two meshes differ by |2.6662 − 2.6745| = 0.0083 eV.

Heavy atoms' orbitals make up part of the band edges, so r²SCAN was also run with spinors and spin–orbit coupling, self-consistently on a 2×1×1 mesh with the band edges' own points added. Without the coupling it gave edges that are already printed above. These are the edges with it, where each level holds one electron.

```
 k-point     1 :       0.0000    0.0000    0.0000
  band No.  band energies     occupation
    393       3.0313      1.00000
    394       3.0313      1.00000
    395       3.3790      1.00000
    396       3.3790      1.00000
    397       5.7294      0.00000
    398       5.7294      0.00000
    399       5.9663      0.00000
    400       5.9663      0.00000
 k-point     3 :       0.3333    0.5000    0.5000
  band No.  band energies     occupation
    393       2.7425      1.00000
    394       2.7639      1.00000
    395       2.9211      1.00000
    396       2.9526      1.00000
    397       5.6795      0.00000
    398       5.6836      0.00000
    399       6.1282      0.00000
    400       6.1378      0.00000
```

The gap goes from 5.6791 − 3.3573 = 2.322 eV to 5.6795 − 3.3790 = 2.300 eV, a change of -0.021 eV. Added to HSE06's gap, that gives 2.64 eV. The spectrum below leaves the coupling out.

#### Which transitions are allowed

A transition's oscillator strength along an axis is f = ΔE |r|² / (ħ²/2m), with r the dipole between its two states, read from VASP's file WAVEDER. It is added up over degenerate levels, for one spin. ħ²/2m is 3.810 eV Å². Here and below, physical constants are CODATA's. V1 is the highest filled band and C1 the lowest empty one. Here a transition counts as allowed if f reaches 0.05 along some axis, as forbidden if it stays under 0.001, and as weak in between. These are the lowest at the points of the further run, among those from at most the 11 highest filled bands to at most the 7 lowest empty ones, with r²SCAN+rVV10's own energies.

At (0.125, -0.167, 0.25):

| ΔE (eV) | From | To | r² along x, y, z (Å²) | f along x | f along y | f along z | Kind |
| --- | --- | --- | --- | --- | --- | --- | --- |
| 2.402 | V1 (As p 87%) | C1 (Ba d 25%, Be p 24%, As p 14% and As d 11%) | 0.4089, 0.3539, 0.0088 | 0.2578 | 0.2231 | 0.0055 | allowed |
| 2.776 | V2 (As p 86%) | C1 (Ba d 25%, Be p 24%, As p 14% and As d 11%) | 0.4173, 0.2616, 0.0012 | 0.3040 | 0.1906 | 0.0008 | allowed |
| 2.800 | V1 (As p 87%) | C2 (Ba d 22% and As s 14%) | 0.1937, 0.1652, 0.0001 | 0.1424 | 0.1214 | 0.0001 | allowed |
| 2.880 | V3 (As p 84%) | C1 (Ba d 25%, Be p 24%, As p 14% and As d 11%) | 0.3308, 0.0464, 0.0090 | 0.2501 | 0.0351 | 0.0068 | allowed |
| 2.949 | V1 (As p 87%) | C3 (Ba d 44%) | 0.0291, 0.1452, 0.0135 | 0.0225 | 0.1124 | 0.0104 | allowed |
| 3.024 | V1 (As p 87%) | C4 (Ba d 42%) | 0.0487, 0.2750, 0.0006 | 0.0386 | 0.2182 | 0.0005 | allowed |
| 3.036 | V4 (As p 83%) | C1 (Ba d 25%, Be p 24%, As p 14% and As d 11%) | 0.1534, 0.1111, 0.0092 | 0.1222 | 0.0885 | 0.0074 | allowed |
| 3.095 | V1 (As p 87%) | C5 (Ba d 58% and Cl p 17%) | 0.0217, 0.0570, 0.0048 | 0.0176 | 0.0463 | 0.0039 | weak |
| 3.142 | V1 (As p 87%) | C6 (Ba d 44%, Mg s 11% and Cl p 10%) | 0.0208, 0.0748, 0.0029 | 0.0171 | 0.0617 | 0.0024 | allowed |
| 3.174 | V2 (As p 86%) | C2 (Ba d 22% and As s 14%) | 0.1066, 0.3092, 0.0166 | 0.0888 | 0.2576 | 0.0138 | allowed |
| 3.196 | V5 (As p 82%) | C1 (Ba d 25%, Be p 24%, As p 14% and As d 11%) | 0.2526, 0.5058, 0.0032 | 0.2119 | 0.4243 | 0.0027 | allowed |
| 3.198 | V1 (As p 87%) | C7 (Ba d 55% and Cl p 10%) | 0.0127, 0.0521, 0.0098 | 0.0106 | 0.0437 | 0.0082 | weak |

At Γ:

| ΔE (eV) | From | To | r² along x, y, z (Å²) | f along x | f along y | f along z | Kind |
| --- | --- | --- | --- | --- | --- | --- | --- |
| 2.340 | V1 (As p 87%) | C1 (Ba d 26%, Be p 22%, As p 19% and As d 11%) | 0.3655, 0.2049, 0.0063 | 0.2244 | 0.1258 | 0.0038 | allowed |
| 2.552 | V1 (As p 87%) | C2 (As s 28%, Cl s 16%, Mg s 13% and Ba d 12%) | 0.4451, 0.8104, 0.0005 | 0.2981 | 0.5428 | 0.0003 | allowed |
| 2.664 | V2 (As p 86%) | C1 (Ba d 26%, Be p 22%, As p 19% and As d 11%) | 0.1754, 0.0007, 0.0068 | 0.1226 | 0.0005 | 0.0047 | allowed |
| 2.781 | V3 (As p 86%) | C1 (Ba d 26%, Be p 22%, As p 19% and As d 11%) | 0.1251, 0.2304, 0.0001 | 0.0913 | 0.1681 | 0.0001 | allowed |
| 2.823 | V1 (As p 87%) | C3 (Ba d 34% and As d 11%) | 0.0042, 0.3224, 0.0106 | 0.0031 | 0.2388 | 0.0079 | allowed |
| 2.876 | V2 (As p 86%) | C2 (As s 28%, Cl s 16%, Mg s 13% and Ba d 12%) | 0.8617, 0.6362, 0.0177 | 0.6505 | 0.4803 | 0.0134 | allowed |
| 2.881 | V1 (As p 87%) | C4 (Ba d 56% and Cl p 10%) | 0.0209, 0.0033, 0.0118 | 0.0158 | 0.0025 | 0.0089 | weak |
| 2.993 | V3 (As p 86%) | C2 (As s 28%, Cl s 16%, Mg s 13% and Ba d 12%) | 0.1369, 0.6115, 0.0086 | 0.1075 | 0.4803 | 0.0068 | allowed |
| 3.012 | V1 (As p 87%) | C5 (Ba d 66% and Cl p 21%) | 0.0141, 0.0045, 0.0002 | 0.0112 | 0.0036 | 0.0002 | weak |
| 3.032 | V4 (As p 83%) | C1 (Ba d 26%, Be p 22%, As p 19% and As d 11%) | 0.4119, 0.0035, 0.0090 | 0.3278 | 0.0028 | 0.0072 | allowed |
| 3.081 | V1 (As p 87%) | C6 (Ba d 42% and Mg s 11%) | 0.0041, 0.0153, 0.0000 | 0.0033 | 0.0123 | 0.0000 | weak |
| 3.131 | V1 (As p 87%) | C7 (Ba d 64% and Cl p 12%) | 0.0182, 0.0016, 0.0033 | 0.0150 | 0.0013 | 0.0027 | weak |

At (0.333, 0.5, 0.5):

| ΔE (eV) | From | To | r² along x, y, z (Å²) | f along x | f along y | f along z | Kind |
| --- | --- | --- | --- | --- | --- | --- | --- |
| 2.735 | V1 (As p 83%) | C1 (Ba d 25%, Be p 22%, As d 13% and As p 12%) | 0.1280, 0.0271, 0.0147 | 0.0919 | 0.0195 | 0.0105 | allowed |
| 2.918 | V2 (As p 83%) | C1 (Ba d 25%, Be p 22%, As d 13% and As p 12%) | 0.4177, 0.0246, 0.0064 | 0.3199 | 0.0189 | 0.0049 | allowed |
| 3.106 | V3 (As p 80%) | C1 (Ba d 25%, Be p 22%, As d 13% and As p 12%) | 0.3244, 0.1080, 0.0164 | 0.2645 | 0.0880 | 0.0134 | allowed |
| 3.148 | V4 (As p 82%) | C1 (Ba d 25%, Be p 22%, As d 13% and As p 12%) | 0.0048, 0.6422, 0.0029 | 0.0039 | 0.5306 | 0.0024 | allowed |
| 3.187 | V1 (As p 83%) | C2 (Ba d 35%, As p 14% and As d 11%) | 0.0702, 0.0107, 0.0063 | 0.0587 | 0.0090 | 0.0052 | allowed |
| 3.295 | V1 (As p 83%) | C3 (Ba d 40% and As d 12%) | 0.0843, 0.2155, 0.0016 | 0.0729 | 0.1863 | 0.0014 | allowed |
| 3.313 | V5 (As p 83%) | C1 (Ba d 25%, Be p 22%, As d 13% and As p 12%) | 0.0830, 0.1153, 0.0073 | 0.0722 | 0.1002 | 0.0064 | allowed |
| 3.369 | V2 (As p 83%) | C2 (Ba d 35%, As p 14% and As d 11%) | 0.0153, 0.0119, 0.0031 | 0.0135 | 0.0106 | 0.0027 | weak |
| 3.379 | V6 (As p 80%) | C1 (Ba d 25%, Be p 22%, As d 13% and As p 12%) | 0.0656, 0.0809, 0.0012 | 0.0582 | 0.0718 | 0.0011 | allowed |
| 3.449 | V1 (As p 83%) | C4 (Ba d 43%, As p 11% and Mg s 10%) | 0.0154, 0.0135, 0.0377 | 0.0139 | 0.0123 | 0.0341 | weak |
| 3.478 | V2 (As p 83%) | C3 (Ba d 40% and As d 12%) | 0.0427, 0.1418, 0.0010 | 0.0390 | 0.1295 | 0.0009 | allowed |
| 3.510 | V7 (As p 78%) | C1 (Ba d 25%, Be p 22%, As d 13% and As p 12%) | 0.0856, 0.0051, 0.0178 | 0.0789 | 0.0047 | 0.0164 | allowed |

The lowest transition, at Γ, goes from As p 87% to Ba d 26%, Be p 22%, As p 19% and As d 11%. It is allowed, with f = 0.224 along x.

#### The spectrum

These are rows of VASP's imaginary part, every 0.1 eV and then every 0.5, on the 4×3×2 mesh, from just under the gap, before any shift.

```
  frequency dependent IMAGINARY DIELECTRIC FUNCTION (independent particle, no local field effects) density-density
     E(ev)      X         Y         Z
    2.100000    0.000032    0.000028    0.000001
    2.200000    0.004987    0.004246    0.000108
    2.300000    0.104648    0.088992    0.002288
    2.400000    0.309748    0.255892    0.007480
    2.500000    0.287140    0.122962    0.010229
    2.600000    0.544174    0.098282    0.013448
    2.700000    0.701938    0.473014    0.034342
    2.800000    1.201814    0.871684    0.056265
    2.900000    1.265963    0.718851    0.053710
    3.000000    1.228829    1.146645    0.074287
    3.100000    1.873994    2.601778    0.120630
    3.200000    2.035326    3.286850    0.137979
    3.300000    1.992171    3.517637    0.177618
    3.400000    2.190071    2.899776    0.239078
    3.500000    3.070496    2.311695    0.358924
    3.600000    3.620578    2.809443    0.540791
    3.700000    3.464215    3.063513    0.624955
    3.800000    3.484116    2.917400    0.819303
    3.900000    3.525540    3.184711    1.122588
    4.000000    3.377693    3.728809    1.301096
    4.100000    4.048767    4.157740    1.588580
    4.200000    4.482424    3.989411    1.897613
    4.300000    4.628389    3.887230    2.327480
    4.400000    4.379414    3.806416    2.759868
    4.500000    3.623527    3.366880    2.949044
    4.600000    3.079915    3.239951    3.490676
    4.700000    2.990105    3.177599    3.763866
    4.800000    3.056345    3.068217    3.653333
    4.900000    2.908290    3.009202    3.343016
    5.000000    2.935712    2.901312    3.153378
    5.100000    2.883176    2.772554    3.066478
    5.200000    2.894768    2.720867    3.039524
    5.300000    2.650348    2.538965    2.949246
    5.400000    2.496222    2.453421    3.025809
    5.500000    2.346126    2.466799    3.301322
    5.600000    2.297035    2.425310    3.160985
    5.700000    2.348945    2.192154    2.992917
    5.800000    2.270365    2.063869    3.147982
    5.900000    2.145850    2.093116    3.372994
    6.000000    2.121431    2.138736    3.475399
    6.100000    2.122221    2.127412    3.518626
    6.200000    2.059845    2.116232    3.851484
    6.300000    2.068289    2.167529    3.824974
    6.400000    2.194215    2.108066    3.590517
    6.500000    2.271851    2.138077    3.357843
    6.600000    2.334171    2.255683    3.247867
    6.700000    2.398929    2.376973    3.364676
    6.800000    2.546477    2.608404    3.430176
    6.900000    2.768818    2.885989    3.613212
    7.000000    3.131631    3.094423    3.751495
    7.100000    3.346398    3.217487    3.919603
    7.200000    3.363788    3.495182    4.199062
    7.300000    3.551059    3.750002    4.313350
    7.400000    3.785991    3.867831    4.473934
    7.500000    4.008677    4.235879    4.645515
    7.600000    4.399830    4.573245    4.772297
    7.700000    4.857316    4.801783    4.830793
    7.800000    5.086297    4.992921    4.954330
    7.900000    5.027296    5.052701    4.981447
    8.000000    4.879014    5.101713    4.942060
    8.100000    4.631545    5.068541    4.861702
    8.200000    4.406510    4.950791    4.705727
    8.300000    4.207837    4.710882    4.627877
    8.400000    3.969718    4.515563    4.597354
    8.500000    3.730226    4.478247    4.494892
    8.600000    3.630204    4.320702    4.305754
    8.700000    3.582610    4.167291    4.137407
    8.800000    3.515484    4.041624    3.877575
    8.900000    3.418509    3.819067    3.571692
    9.000000    3.408852    3.643542    3.468930
    9.100000    3.452147    3.592552    3.457025
    9.200000    3.340861    3.482367    3.280283
    9.300000    3.131699    3.273932    3.142274
    9.400000    2.990085    3.124576    3.006220
    9.500000    2.861256    3.062784    2.839317
    9.600000    2.805074    2.963529    2.692400
    9.700000    2.721541    2.851173    2.586446
    9.800000    2.586383    2.758764    2.493741
    9.900000    2.491158    2.587871    2.361882
   10.000000    2.388383    2.406180    2.236769
   10.100000    2.270765    2.324961    2.193623
   10.200000    2.300986    2.302408    2.175293
   10.300000    2.315723    2.328528    2.157459
   10.400000    2.287490    2.333883    2.167359
   10.500000    2.293064    2.304774    2.193385
   10.600000    2.303972    2.311491    2.247670
   10.700000    2.265586    2.237339    2.247044
   10.800000    2.183543    2.180880    2.265447
   10.900000    2.107297    2.164904    2.255437
   11.000000    2.074200    2.136443    2.206513
   11.100000    2.092241    2.110364    2.151388
   11.200000    2.039111    2.069654    2.106778
   11.300000    1.994554    2.030845    2.057868
   11.400000    1.957859    2.013165    1.994512
   11.500000    1.904358    1.967701    1.948583
   11.600000    1.835522    1.911876    1.890407
   11.700000    1.779406    1.870010    1.847265
   11.800000    1.740936    1.843984    1.838382
   11.900000    1.721328    1.775173    1.811387
   12.000000    1.685070    1.685180    1.739565
   12.100000    1.632548    1.611666    1.652192
   12.200000    1.538369    1.550057    1.581423
   12.300000    1.452354    1.471009    1.490096
   12.500000    1.332694    1.250511    1.312910
   13.000000    1.079057    1.004503    1.039160
   13.500000    1.046099    0.992731    1.053957
   14.000000    1.703100    1.328974    1.398275
   14.500000    1.712099    1.664273    1.777927
   15.000000    1.364522    1.439927    1.442410
   15.500000    1.379155    1.345127    1.326176
   16.000000    1.487735    1.485275    1.571241
   16.500000    1.898096    1.701621    1.809170
   17.000000    2.322559    2.004369    2.042783
   17.500000    2.388697    2.167498    2.133588
   18.000000    2.301940    2.365595    2.355940
   18.500000    1.976909    2.075233    2.026160
```

Every transition under 30 eV was moved up by the 0.373 eV that brings the gap to HSE06's, with its dipole kept, and ε₁ was found again. That takes the mean static permittivity from 4.18 to 4.01, with principal values from 3.76 to 4.16.

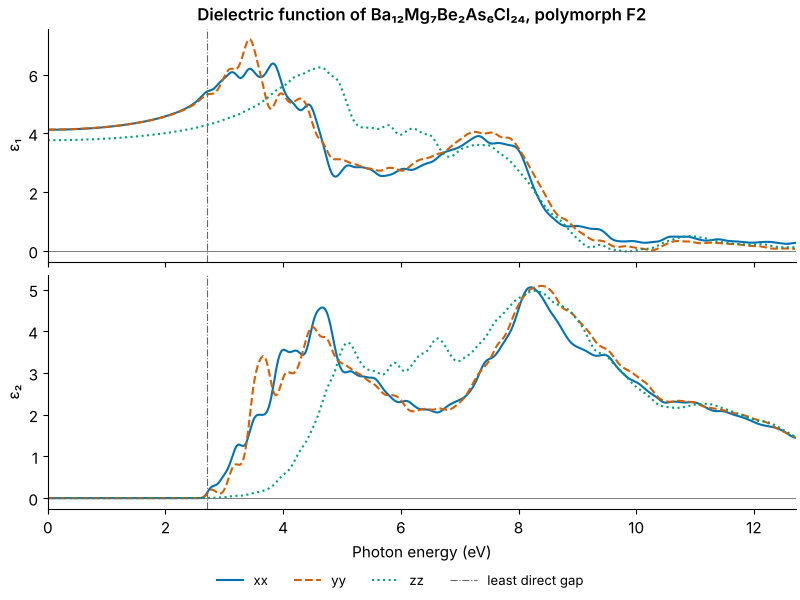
The real (top) and imaginary (bottom) diagonal parts of the dielectric tensor from independent transitions in r²SCAN+rVV10, moved up by 0.37 eV to HSE06's gap, smoothed by 0.05 eV.

The table gives the tensor that results, in the axes above, each value as a mean over 0.02 eV. The complex index is n + ik = √ε, the absorption coefficient is α = 4πk/λ, and the reflectance face on is |(√ε − 1)/(√ε + 1)|². In the table n, k and α are those of the mean of the tensor's diagonal, and R is the mean over its three principal polarisations.

| Energy (eV) | ε₁ xx | ε₁ yy | ε₁ zz | ε₁ xy | ε₁ xz | ε₁ yz | ε₂ xx | ε₂ yy | ε₂ zz | ε₂ xy | ε₂ xz | ε₂ yz | n | k | α (1/µm) | R (%) |
| --- | --- | --- | --- | --- | --- | --- | --- | --- | --- | --- | --- | --- | --- | --- | --- | --- |
| 0.0 | 4.12 | 4.13 | 3.77 | -0.03 | -0.05 | 0.01 | 0.00 | 0.00 | 0.00 | 0.00 | 0.00 | 0.00 | 2.002 | 0.000 | 0.00 | 11.1 |
| 0.5 | 4.15 | 4.15 | 3.78 | -0.03 | -0.05 | 0.01 | 0.00 | 0.00 | 0.00 | 0.00 | 0.00 | 0.00 | 2.007 | 0.000 | 0.00 | 11.2 |
| 1.0 | 4.22 | 4.22 | 3.82 | -0.03 | -0.05 | 0.01 | 0.00 | 0.00 | 0.00 | 0.00 | 0.00 | 0.00 | 2.022 | 0.000 | 0.00 | 11.4 |
| 1.5 | 4.35 | 4.35 | 3.90 | -0.03 | -0.06 | 0.01 | 0.00 | 0.00 | 0.00 | 0.00 | 0.00 | 0.00 | 2.049 | 0.000 | 0.00 | 11.8 |
| 1.8 | 4.47 | 4.47 | 3.96 | -0.03 | -0.07 | 0.00 | 0.00 | 0.00 | 0.00 | 0.00 | 0.00 | 0.00 | 2.074 | 0.000 | 0.00 | 12.2 |
| 1.9 | 4.52 | 4.52 | 3.98 | -0.03 | -0.07 | 0.00 | 0.00 | 0.00 | 0.00 | 0.00 | 0.00 | 0.00 | 2.084 | 0.000 | 0.00 | 12.3 |
| 2.0 | 4.58 | 4.57 | 4.01 | -0.03 | -0.07 | 0.00 | 0.00 | 0.00 | 0.00 | 0.00 | 0.00 | 0.00 | 2.095 | 0.000 | 0.00 | 12.5 |
| 2.1 | 4.65 | 4.64 | 4.04 | -0.03 | -0.08 | 0.00 | 0.00 | 0.00 | 0.00 | 0.00 | 0.00 | 0.00 | 2.107 | 0.000 | 0.00 | 12.7 |
| 2.2 | 4.72 | 4.71 | 4.07 | -0.03 | -0.08 | 0.00 | 0.00 | 0.00 | 0.00 | 0.00 | 0.00 | 0.00 | 2.121 | 0.000 | 0.00 | 12.9 |
| 2.3 | 4.81 | 4.79 | 4.11 | -0.03 | -0.09 | 0.00 | 0.00 | 0.00 | 0.00 | 0.00 | 0.00 | 0.00 | 2.137 | 0.000 | 0.00 | 13.1 |
| 2.4 | 4.91 | 4.88 | 4.14 | -0.02 | -0.09 | 0.00 | 0.00 | 0.00 | 0.00 | 0.00 | 0.00 | 0.00 | 2.155 | 0.000 | 0.00 | 13.4 |
| 2.5 | 5.04 | 5.00 | 4.18 | -0.01 | -0.11 | 0.00 | 0.00 | 0.00 | 0.00 | 0.00 | 0.00 | 0.00 | 2.177 | 0.000 | 0.00 | 13.7 |
| 2.6 | 5.23 | 5.16 | 4.23 | 0.03 | -0.12 | -0.01 | 0.00 | 0.00 | 0.00 | 0.00 | 0.00 | 0.00 | 2.208 | 0.000 | 0.00 | 14.1 |
| 2.7 | 5.45 | 5.35 | 4.28 | 0.06 | -0.14 | -0.01 | 0.00 | 0.00 | 0.00 | 0.00 | 0.00 | 0.00 | 2.242 | 0.000 | 0.00 | 14.6 |
| 2.8 | 5.46 | 5.32 | 4.34 | -0.11 | -0.13 | 0.00 | 0.31 | 0.24 | 0.01 | 0.21 | -0.05 | -0.03 | 2.245 | 0.041 | 1.18 | 14.7 |
| 2.9 | 5.71 | 5.50 | 4.40 | -0.19 | -0.13 | 0.00 | 0.33 | 0.09 | 0.01 | 0.12 | -0.05 | -0.02 | 2.281 | 0.031 | 0.92 | 15.2 |
| 3.0 | 5.86 | 5.95 | 4.47 | -0.26 | -0.14 | 0.00 | 0.58 | 0.15 | 0.02 | 0.07 | -0.05 | -0.03 | 2.330 | 0.053 | 1.61 | 15.9 |
| 3.1 | 6.11 | 6.26 | 4.55 | -0.24 | -0.17 | 0.00 | 0.80 | 0.63 | 0.04 | -0.10 | -0.05 | -0.07 | 2.377 | 0.103 | 3.24 | 16.6 |
| 3.2 | 6.02 | 6.12 | 4.60 | -0.10 | -0.18 | 0.07 | 1.31 | 0.86 | 0.06 | -0.07 | -0.09 | -0.08 | 2.368 | 0.157 | 5.08 | 16.6 |
| 3.3 | 5.80 | 6.51 | 4.70 | -0.14 | -0.19 | 0.12 | 1.23 | 0.74 | 0.06 | 0.08 | -0.10 | -0.03 | 2.385 | 0.142 | 4.73 | 16.9 |
| 3.4 | 6.26 | 7.32 | 4.81 | -0.41 | -0.23 | 0.13 | 1.37 | 1.46 | 0.09 | 0.01 | -0.18 | 0.04 | 2.483 | 0.196 | 6.75 | 18.3 |
| 3.5 | 6.11 | 6.99 | 4.90 | -0.34 | -0.13 | 0.04 | 1.97 | 2.87 | 0.13 | -0.33 | -0.26 | 0.07 | 2.472 | 0.335 | 11.87 | 18.8 |
| 3.6 | 5.88 | 6.15 | 5.01 | -0.08 | -0.04 | 0.07 | 2.01 | 3.31 | 0.15 | -0.37 | -0.22 | 0.02 | 2.413 | 0.377 | 13.76 | 18.5 |
| 3.7 | 6.00 | 5.22 | 5.16 | 0.00 | -0.04 | 0.07 | 1.98 | 3.49 | 0.19 | -0.18 | -0.11 | 0.10 | 2.369 | 0.398 | 14.93 | 18.3 |
| 3.8 | 6.44 | 4.69 | 5.33 | -0.15 | -0.19 | 0.02 | 2.35 | 2.68 | 0.26 | -0.22 | -0.11 | 0.06 | 2.371 | 0.372 | 14.32 | 18.0 |
| 3.9 | 6.26 | 5.28 | 5.51 | -0.04 | -0.19 | 0.09 | 3.30 | 2.36 | 0.41 | -0.42 | -0.30 | 0.09 | 2.420 | 0.418 | 16.54 | 18.8 |
| 4.0 | 5.49 | 5.39 | 5.59 | 0.33 | -0.06 | 0.02 | 3.62 | 2.97 | 0.57 | -0.35 | -0.30 | 0.20 | 2.396 | 0.497 | 20.16 | 19.3 |
| 4.1 | 5.16 | 5.01 | 5.75 | 0.27 | -0.12 | -0.10 | 3.46 | 3.03 | 0.66 | 0.09 | -0.27 | 0.19 | 2.358 | 0.505 | 21.00 | 18.9 |
| 4.2 | 4.97 | 5.09 | 5.95 | 0.03 | -0.12 | -0.19 | 3.57 | 2.96 | 0.91 | 0.05 | -0.47 | 0.12 | 2.369 | 0.523 | 22.28 | 19.1 |
| 4.3 | 4.71 | 5.23 | 5.99 | -0.01 | 0.14 | -0.20 | 3.44 | 3.33 | 1.17 | 0.10 | -0.50 | -0.02 | 2.371 | 0.558 | 24.33 | 19.4 |
| 4.4 | 5.02 | 5.00 | 6.10 | -0.23 | 0.20 | -0.12 | 3.46 | 3.88 | 1.36 | -0.03 | -0.38 | -0.07 | 2.395 | 0.606 | 27.01 | 20.1 |
| 4.5 | 4.89 | 4.31 | 6.19 | -0.10 | 0.25 | -0.06 | 4.23 | 4.19 | 1.67 | -0.21 | -0.39 | -0.09 | 2.373 | 0.709 | 32.34 | 20.9 |
| 4.6 | 4.18 | 3.80 | 6.25 | -0.12 | 0.37 | -0.01 | 4.53 | 3.88 | 1.99 | -0.16 | -0.33 | -0.03 | 2.304 | 0.752 | 35.08 | 20.7 |
| 4.7 | 3.49 | 3.66 | 6.24 | -0.10 | 0.47 | -0.05 | 4.61 | 3.90 | 2.46 | -0.37 | -0.16 | -0.02 | 2.262 | 0.808 | 38.51 | 20.9 |
| 4.8 | 2.68 | 3.14 | 5.96 | 0.18 | 0.35 | -0.07 | 4.22 | 3.69 | 2.79 | -0.37 | 0.01 | -0.04 | 2.149 | 0.830 | 40.38 | 20.1 |
| 4.9 | 2.47 | 3.12 | 5.92 | 0.22 | 0.26 | -0.01 | 3.43 | 3.32 | 3.11 | -0.20 | 0.02 | -0.05 | 2.109 | 0.779 | 38.69 | 18.7 |
| 5.0 | 2.74 | 3.11 | 5.52 | 0.21 | 0.14 | -0.07 | 3.00 | 3.23 | 3.59 | -0.17 | -0.02 | 0.02 | 2.098 | 0.780 | 39.55 | 18.0 |
| 5.1 | 2.96 | 3.03 | 4.92 | 0.27 | 0.21 | -0.15 | 3.04 | 3.17 | 3.78 | -0.09 | -0.13 | -0.10 | 2.070 | 0.804 | 41.55 | 17.9 |
| 5.2 | 2.83 | 2.96 | 4.39 | 0.18 | 0.26 | -0.03 | 3.02 | 3.04 | 3.58 | 0.03 | -0.09 | -0.20 | 2.008 | 0.800 | 42.15 | 17.2 |
| 5.3 | 2.87 | 2.90 | 4.21 | 0.06 | 0.32 | 0.06 | 2.91 | 2.98 | 3.27 | -0.06 | -0.08 | -0.11 | 1.980 | 0.771 | 41.42 | 16.5 |
| 5.4 | 2.81 | 2.82 | 4.19 | 0.18 | 0.38 | 0.03 | 2.91 | 2.86 | 3.10 | -0.13 | 0.04 | -0.09 | 1.960 | 0.755 | 41.30 | 16.2 |
| 5.5 | 2.79 | 2.80 | 4.20 | 0.25 | 0.31 | 0.09 | 2.89 | 2.76 | 3.06 | -0.07 | 0.12 | -0.10 | 1.954 | 0.743 | 41.41 | 15.9 |
| 5.6 | 2.59 | 2.72 | 4.14 | 0.27 | 0.29 | 0.09 | 2.84 | 2.68 | 3.02 | 0.04 | 0.15 | -0.01 | 1.923 | 0.741 | 42.04 | 15.6 |
| 5.7 | 2.54 | 2.74 | 4.20 | 0.23 | 0.24 | 0.05 | 2.60 | 2.48 | 2.93 | 0.12 | 0.19 | -0.01 | 1.910 | 0.699 | 40.37 | 14.8 |
| 5.8 | 2.58 | 2.85 | 4.32 | 0.13 | 0.23 | 0.03 | 2.47 | 2.47 | 3.12 | 0.18 | 0.21 | 0.01 | 1.932 | 0.695 | 40.83 | 14.8 |
| 5.9 | 2.65 | 2.81 | 4.07 | 0.06 | 0.16 | -0.01 | 2.32 | 2.46 | 3.30 | 0.11 | 0.28 | -0.02 | 1.916 | 0.703 | 42.03 | 14.7 |
| 6.0 | 2.79 | 2.72 | 3.91 | 0.08 | 0.07 | 0.00 | 2.29 | 2.37 | 3.08 | 0.13 | 0.25 | -0.06 | 1.898 | 0.680 | 41.38 | 14.2 |
| 6.1 | 2.79 | 2.77 | 4.10 | 0.01 | 0.05 | 0.07 | 2.35 | 2.14 | 3.02 | 0.14 | 0.22 | -0.08 | 1.911 | 0.656 | 40.53 | 14.1 |
| 6.2 | 2.74 | 2.97 | 4.18 | -0.01 | 0.04 | 0.07 | 2.24 | 2.07 | 3.21 | 0.08 | 0.21 | 0.00 | 1.928 | 0.650 | 40.83 | 14.1 |
| 6.3 | 2.84 | 3.09 | 4.11 | 0.01 | 0.00 | -0.01 | 2.14 | 2.10 | 3.42 | 0.08 | 0.23 | -0.04 | 1.944 | 0.657 | 41.95 | 14.4 |
| 6.4 | 2.96 | 3.14 | 3.95 | -0.02 | -0.04 | 0.04 | 2.12 | 2.15 | 3.47 | 0.10 | 0.19 | -0.12 | 1.947 | 0.663 | 43.00 | 14.5 |
| 6.5 | 3.00 | 3.18 | 3.98 | -0.09 | -0.05 | 0.13 | 2.12 | 2.12 | 3.62 | 0.08 | 0.20 | -0.09 | 1.958 | 0.668 | 44.01 | 14.7 |
| 6.6 | 3.12 | 3.30 | 3.69 | -0.10 | -0.12 | 0.14 | 2.04 | 2.14 | 3.86 | -0.02 | 0.16 | -0.01 | 1.958 | 0.684 | 45.74 | 14.9 |
| 6.7 | 3.32 | 3.32 | 3.34 | -0.03 | -0.09 | 0.12 | 2.09 | 2.15 | 3.77 | -0.05 | 0.10 | 0.00 | 1.949 | 0.686 | 46.57 | 15.0 |
| 6.8 | 3.40 | 3.46 | 3.18 | 0.00 | -0.10 | 0.12 | 2.22 | 2.10 | 3.53 | -0.04 | 0.12 | 0.03 | 1.949 | 0.671 | 46.27 | 14.9 |
| 6.9 | 3.46 | 3.64 | 3.24 | 0.00 | -0.15 | 0.10 | 2.30 | 2.17 | 3.31 | -0.02 | 0.10 | 0.06 | 1.970 | 0.658 | 45.98 | 15.0 |
| 7.0 | 3.53 | 3.78 | 3.45 | -0.01 | -0.19 | 0.08 | 2.35 | 2.29 | 3.27 | -0.04 | 0.02 | 0.08 | 2.004 | 0.658 | 46.65 | 15.3 |
| 7.1 | 3.67 | 3.94 | 3.52 | 0.02 | -0.16 | 0.06 | 2.43 | 2.44 | 3.39 | -0.06 | -0.08 | 0.09 | 2.041 | 0.674 | 48.54 | 15.9 |
| 7.2 | 3.80 | 4.05 | 3.59 | 0.07 | -0.05 | 0.00 | 2.60 | 2.68 | 3.47 | -0.03 | -0.11 | 0.12 | 2.075 | 0.702 | 51.23 | 16.7 |
| 7.3 | 3.93 | 4.05 | 3.62 | 0.04 | 0.01 | -0.07 | 2.86 | 2.95 | 3.65 | 0.01 | -0.10 | 0.04 | 2.104 | 0.750 | 55.46 | 17.5 |
| 7.4 | 3.86 | 3.98 | 3.59 | 0.02 | 0.06 | 0.00 | 3.22 | 3.12 | 3.78 | -0.02 | -0.04 | -0.05 | 2.110 | 0.800 | 59.97 | 18.2 |
| 7.5 | 3.65 | 4.02 | 3.62 | 0.03 | 0.05 | 0.05 | 3.34 | 3.27 | 3.99 | -0.03 | -0.01 | 0.00 | 2.112 | 0.836 | 63.57 | 18.7 |
| 7.6 | 3.66 | 4.02 | 3.46 | 0.05 | 0.07 | 0.02 | 3.40 | 3.59 | 4.25 | -0.06 | 0.04 | 0.00 | 2.120 | 0.883 | 68.01 | 19.4 |
| 7.7 | 3.68 | 3.85 | 3.30 | 0.12 | 0.02 | 0.05 | 3.62 | 3.78 | 4.35 | -0.07 | 0.08 | -0.01 | 2.113 | 0.927 | 72.34 | 20.0 |
| 7.8 | 3.61 | 3.88 | 3.17 | 0.19 | -0.02 | 0.05 | 3.84 | 3.94 | 4.52 | 0.01 | 0.06 | 0.00 | 2.118 | 0.968 | 76.52 | 20.6 |
| 7.9 | 3.59 | 3.79 | 2.97 | 0.16 | -0.01 | 0.08 | 4.09 | 4.34 | 4.68 | 0.11 | 0.06 | -0.01 | 2.124 | 1.029 | 82.35 | 21.5 |
| 8.0 | 3.47 | 3.50 | 2.72 | 0.09 | -0.07 | 0.11 | 4.53 | 4.64 | 4.79 | 0.13 | 0.06 | 0.02 | 2.109 | 1.104 | 89.48 | 22.6 |
| 8.1 | 3.04 | 3.19 | 2.52 | 0.05 | -0.06 | 0.10 | 4.95 | 4.86 | 4.87 | 0.15 | 0.00 | 0.07 | 2.075 | 1.179 | 96.81 | 23.5 |
| 8.2 | 2.45 | 2.81 | 2.24 | 0.02 | -0.03 | 0.04 | 5.08 | 5.01 | 4.96 | 0.13 | 0.00 | 0.09 | 2.013 | 1.246 | 103.59 | 24.3 |
| 8.3 | 1.96 | 2.46 | 1.95 | 0.01 | -0.04 | 0.02 | 4.99 | 5.06 | 4.98 | 0.15 | -0.01 | 0.03 | 1.944 | 1.288 | 108.39 | 24.7 |
| 8.4 | 1.55 | 2.11 | 1.65 | -0.06 | 0.01 | 0.07 | 4.83 | 5.10 | 4.93 | 0.17 | -0.03 | 0.01 | 1.875 | 1.321 | 112.48 | 25.1 |
| 8.5 | 1.26 | 1.73 | 1.38 | -0.10 | 0.03 | 0.11 | 4.56 | 5.04 | 4.83 | 0.11 | 0.02 | 0.01 | 1.800 | 1.336 | 115.09 | 25.2 |
| 8.6 | 1.09 | 1.38 | 1.20 | -0.11 | 0.01 | 0.15 | 4.36 | 4.91 | 4.67 | 0.07 | 0.06 | 0.07 | 1.736 | 1.338 | 116.62 | 25.1 |
| 8.7 | 0.91 | 1.13 | 1.07 | -0.10 | -0.04 | 0.15 | 4.15 | 4.63 | 4.63 | 0.04 | 0.04 | 0.13 | 1.678 | 1.332 | 117.43 | 25.0 |
| 8.8 | 0.82 | 1.09 | 0.85 | -0.09 | -0.02 | 0.11 | 3.90 | 4.50 | 4.57 | 0.02 | 0.01 | 0.20 | 1.634 | 1.323 | 117.98 | 24.8 |
| 8.9 | 0.84 | 0.88 | 0.61 | -0.08 | -0.02 | 0.05 | 3.70 | 4.45 | 4.45 | 0.01 | 0.01 | 0.25 | 1.589 | 1.323 | 119.30 | 24.7 |
| 9.0 | 0.85 | 0.70 | 0.42 | -0.08 | -0.01 | -0.06 | 3.62 | 4.29 | 4.27 | -0.01 | 0.02 | 0.25 | 1.544 | 1.315 | 119.92 | 24.6 |
| 9.1 | 0.82 | 0.57 | 0.23 | -0.07 | -0.02 | -0.10 | 3.57 | 4.13 | 4.08 | -0.01 | 0.02 | 0.20 | 1.500 | 1.308 | 120.65 | 24.6 |
| 9.2 | 0.75 | 0.42 | 0.10 | -0.06 | 0.00 | -0.14 | 3.48 | 3.99 | 3.79 | -0.01 | 0.03 | 0.16 | 1.450 | 1.295 | 120.74 | 24.5 |
| 9.3 | 0.75 | 0.34 | 0.15 | -0.08 | -0.03 | -0.17 | 3.40 | 3.75 | 3.52 | 0.01 | 0.05 | 0.10 | 1.413 | 1.259 | 118.66 | 23.8 |
| 9.4 | 0.73 | 0.36 | 0.23 | -0.12 | -0.05 | -0.16 | 3.42 | 3.63 | 3.47 | -0.02 | 0.02 | 0.03 | 1.410 | 1.244 | 118.50 | 23.4 |
| 9.5 | 0.56 | 0.28 | 0.11 | -0.12 | -0.03 | -0.11 | 3.44 | 3.58 | 3.42 | -0.10 | 0.02 | 0.02 | 1.381 | 1.261 | 121.40 | 24.0 |
| 9.6 | 0.37 | 0.15 | 0.04 | -0.03 | -0.06 | -0.14 | 3.28 | 3.43 | 3.24 | -0.12 | 0.03 | 0.00 | 1.324 | 1.252 | 121.83 | 24.0 |
| 9.7 | 0.33 | 0.12 | 0.02 | -0.01 | -0.07 | -0.09 | 3.09 | 3.22 | 3.11 | -0.08 | -0.02 | -0.08 | 1.285 | 1.222 | 120.12 | 23.5 |
| 9.8 | 0.31 | 0.16 | -0.02 | 0.00 | -0.02 | -0.01 | 2.95 | 3.10 | 2.96 | -0.07 | -0.03 | -0.06 | 1.257 | 1.195 | 118.74 | 22.9 |
| 9.9 | 0.34 | 0.15 | -0.02 | 0.00 | -0.01 | 0.01 | 2.84 | 3.04 | 2.79 | -0.06 | 0.01 | -0.02 | 1.235 | 1.171 | 117.49 | 22.4 |
| 10.0 | 0.32 | 0.09 | 0.02 | -0.01 | -0.05 | 0.01 | 2.79 | 2.93 | 2.66 | -0.07 | 0.01 | 0.02 | 1.213 | 1.152 | 116.71 | 22.1 |
| 10.1 | 0.27 | 0.08 | 0.06 | 0.01 | -0.05 | 0.00 | 2.69 | 2.83 | 2.56 | -0.09 | -0.03 | 0.03 | 1.190 | 1.131 | 115.74 | 21.7 |
| 10.2 | 0.28 | 0.03 | 0.07 | 0.05 | -0.01 | 0.00 | 2.55 | 2.72 | 2.46 | -0.08 | -0.03 | 0.04 | 1.164 | 1.109 | 114.61 | 21.3 |
| 10.3 | 0.31 | 0.01 | 0.11 | 0.06 | 0.00 | -0.02 | 2.47 | 2.53 | 2.32 | -0.05 | 0.00 | 0.05 | 1.138 | 1.073 | 112.05 | 20.5 |
| 10.4 | 0.32 | 0.11 | 0.21 | 0.05 | -0.03 | -0.03 | 2.35 | 2.37 | 2.22 | -0.04 | 0.03 | 0.06 | 1.127 | 1.027 | 108.26 | 19.2 |
| 10.5 | 0.44 | 0.23 | 0.31 | 0.06 | -0.08 | -0.05 | 2.27 | 2.32 | 2.19 | -0.03 | 0.01 | 0.06 | 1.142 | 0.989 | 105.23 | 18.0 |
| 10.6 | 0.49 | 0.31 | 0.37 | 0.07 | -0.07 | -0.07 | 2.32 | 2.30 | 2.17 | -0.01 | -0.04 | 0.05 | 1.159 | 0.976 | 104.87 | 17.5 |
| 10.7 | 0.48 | 0.34 | 0.44 | 0.04 | -0.05 | -0.08 | 2.31 | 2.34 | 2.16 | 0.02 | -0.03 | 0.02 | 1.168 | 0.972 | 105.36 | 17.2 |
| 10.8 | 0.48 | 0.31 | 0.48 | 0.01 | -0.06 | -0.06 | 2.29 | 2.32 | 2.18 | 0.01 | -0.05 | 0.02 | 1.168 | 0.968 | 106.00 | 17.2 |
| 10.9 | 0.48 | 0.33 | 0.51 | 0.01 | -0.03 | -0.07 | 2.30 | 2.31 | 2.21 | -0.02 | -0.08 | 0.02 | 1.174 | 0.968 | 106.92 | 17.1 |
| 11.0 | 0.43 | 0.28 | 0.49 | 0.03 | 0.00 | -0.09 | 2.30 | 2.30 | 2.25 | -0.01 | -0.05 | 0.00 | 1.165 | 0.980 | 109.24 | 17.5 |
| 11.1 | 0.36 | 0.25 | 0.46 | 0.02 | -0.02 | -0.08 | 2.24 | 2.21 | 2.25 | -0.01 | -0.04 | -0.03 | 1.145 | 0.976 | 109.77 | 17.6 |
| 11.2 | 0.35 | 0.28 | 0.42 | 0.03 | -0.03 | -0.08 | 2.16 | 2.18 | 2.27 | -0.02 | -0.07 | -0.03 | 1.136 | 0.969 | 110.03 | 17.5 |
| 11.3 | 0.37 | 0.28 | 0.35 | 0.04 | 0.01 | -0.06 | 2.09 | 2.16 | 2.24 | -0.01 | -0.07 | -0.06 | 1.123 | 0.963 | 110.30 | 17.4 |
| 11.4 | 0.40 | 0.27 | 0.31 | 0.03 | 0.02 | -0.02 | 2.08 | 2.13 | 2.19 | 0.00 | -0.07 | -0.06 | 1.115 | 0.958 | 110.64 | 17.3 |
| 11.5 | 0.36 | 0.25 | 0.28 | 0.03 | 0.04 | -0.01 | 2.09 | 2.10 | 2.14 | 0.00 | -0.06 | -0.04 | 1.102 | 0.957 | 111.58 | 17.4 |
| 11.6 | 0.33 | 0.23 | 0.26 | 0.03 | 0.04 | -0.01 | 2.03 | 2.06 | 2.10 | -0.01 | -0.02 | -0.04 | 1.084 | 0.951 | 111.76 | 17.4 |
| 11.7 | 0.32 | 0.23 | 0.23 | 0.05 | 0.00 | 0.00 | 1.98 | 2.02 | 2.04 | 0.01 | -0.02 | -0.04 | 1.071 | 0.941 | 111.53 | 17.2 |
| 11.8 | 0.30 | 0.21 | 0.23 | 0.05 | 0.02 | 0.03 | 1.94 | 2.01 | 1.98 | 0.03 | -0.04 | -0.03 | 1.058 | 0.934 | 111.76 | 17.2 |
| 11.9 | 0.28 | 0.17 | 0.22 | 0.02 | 0.03 | 0.03 | 1.89 | 1.95 | 1.93 | 0.05 | -0.03 | 0.02 | 1.040 | 0.926 | 111.67 | 17.1 |
| 12.0 | 0.28 | 0.16 | 0.22 | -0.01 | 0.04 | -0.01 | 1.82 | 1.90 | 1.88 | 0.04 | -0.02 | 0.02 | 1.024 | 0.911 | 110.79 | 16.9 |
| 12.1 | 0.30 | 0.16 | 0.23 | -0.02 | 0.04 | -0.02 | 1.77 | 1.86 | 1.84 | 0.01 | -0.01 | 0.01 | 1.016 | 0.897 | 109.99 | 16.5 |
| 12.2 | 0.31 | 0.12 | 0.22 | -0.02 | 0.04 | -0.02 | 1.73 | 1.83 | 1.84 | 0.00 | -0.01 | 0.01 | 1.008 | 0.894 | 110.50 | 16.6 |
| 12.3 | 0.30 | 0.08 | 0.16 | 0.00 | 0.03 | -0.01 | 1.72 | 1.75 | 1.79 | -0.01 | 0.01 | 0.01 | 0.986 | 0.890 | 110.91 | 16.8 |
| 12.4 | 0.28 | 0.07 | 0.13 | 0.01 | 0.01 | -0.02 | 1.67 | 1.66 | 1.72 | -0.01 | 0.01 | 0.03 | 0.962 | 0.875 | 110.02 | 16.7 |
| 12.5 | 0.24 | 0.08 | 0.12 | 0.01 | 0.01 | -0.05 | 1.61 | 1.60 | 1.63 | 0.00 | 0.00 | 0.01 | 0.941 | 0.858 | 108.65 | 16.4 |
| 12.6 | 0.24 | 0.08 | 0.12 | 0.01 | 0.01 | -0.04 | 1.51 | 1.53 | 1.56 | 0.01 | 0.01 | -0.01 | 0.918 | 0.836 | 106.75 | 16.1 |
| 12.7 | 0.28 | 0.06 | 0.12 | 0.00 | 0.01 | -0.02 | 1.44 | 1.45 | 1.46 | 0.01 | 0.01 | -0.02 | 0.898 | 0.807 | 103.81 | 15.6 |
| 13.0 | 0.37 | 0.23 | 0.25 | 0.00 | 0.00 | -0.02 | 1.22 | 1.16 | 1.22 | 0.00 | 0.01 | -0.01 | 0.871 | 0.689 | 90.74 | 12.4 |
| 13.5 | 0.72 | 0.60 | 0.63 | 0.02 | 0.00 | -0.02 | 1.07 | 0.98 | 1.00 | -0.03 | -0.02 | -0.02 | 0.963 | 0.529 | 72.40 | 6.8 |
| 14.0 | 1.15 | 0.98 | 1.04 | 0.05 | 0.03 | -0.01 | 1.10 | 1.03 | 1.14 | 0.00 | -0.03 | 0.01 | 1.136 | 0.481 | 68.23 | 5.2 |
| 14.5 | 1.07 | 1.18 | 1.17 | 0.00 | 0.04 | 0.02 | 1.80 | 1.48 | 1.54 | 0.05 | -0.02 | -0.01 | 1.248 | 0.644 | 94.60 | 8.7 |
| 15.0 | 0.73 | 0.77 | 0.69 | 0.00 | 0.03 | -0.01 | 1.73 | 1.59 | 1.69 | -0.02 | 0.02 | 0.00 | 1.130 | 0.738 | 112.20 | 11.1 |
| 15.5 | 0.77 | 0.75 | 0.70 | -0.01 | 0.02 | 0.00 | 1.32 | 1.41 | 1.36 | 0.00 | 0.02 | -0.01 | 1.070 | 0.638 | 100.24 | 8.8 |
| 16.0 | 0.92 | 0.90 | 0.97 | 0.01 | -0.01 | -0.01 | 1.41 | 1.36 | 1.35 | -0.04 | 0.02 | 0.01 | 1.136 | 0.604 | 97.95 | 7.8 |
| 16.5 | 1.21 | 1.12 | 1.06 | 0.07 | 0.00 | -0.02 | 1.63 | 1.53 | 1.64 | -0.02 | 0.00 | -0.01 | 1.242 | 0.644 | 107.64 | 8.7 |
| 17.0 | 1.13 | 1.03 | 1.02 | 0.06 | 0.00 | 0.02 | 1.97 | 1.82 | 1.90 | 0.04 | -0.01 | -0.06 | 1.271 | 0.746 | 128.62 | 11.0 |
| 17.5 | 0.74 | 0.83 | 0.69 | -0.05 | 0.02 | -0.05 | 2.37 | 2.15 | 2.12 | 0.02 | 0.00 | -0.05 | 1.243 | 0.889 | 157.76 | 14.6 |
| 18.0 | 0.30 | 0.51 | 0.37 | 0.01 | -0.03 | 0.08 | 2.38 | 2.17 | 2.11 | 0.04 | -0.02 | -0.02 | 1.151 | 0.964 | 175.95 | 17.2 |
| 18.5 | -0.12 | -0.01 | -0.13 | 0.01 | 0.01 | 0.02 | 2.41 | 2.36 | 2.22 | 0.03 | -0.01 | 0.00 | 1.060 | 1.099 | 206.14 | 22.3 |

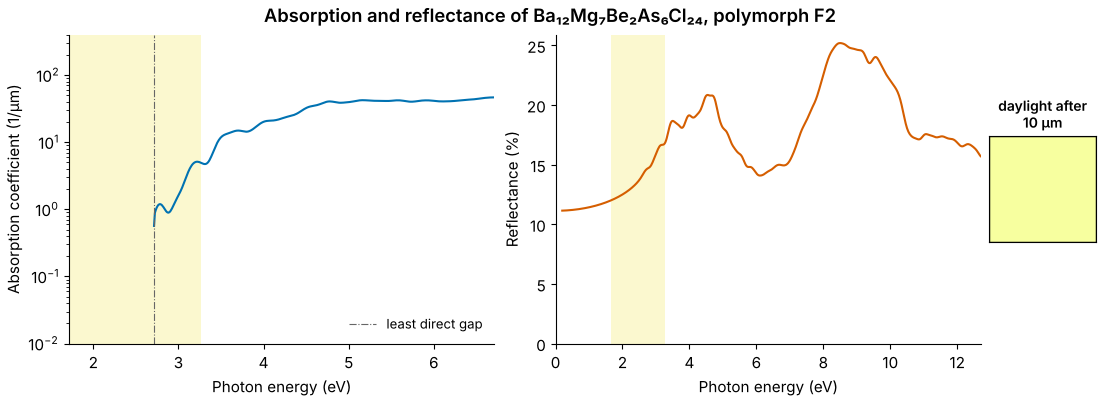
The absorption coefficient of the mean permittivity (left), and the reflectance face on as a mean over polarisations, smoothed by 0.05 eV (middle), moved up by 0.37 eV to HSE06's gap. Yellow marks the visible range. The square is the colour of daylight after 10 µm of the crystal, with no loss to reflection.

Daylight that has passed 10 µm of the crystal has the CIELAB coordinates L* 100, a* -21, b* 48, which is yellow-green. With no shift it has L* 90, a* 7, b* 145, which is yellow. Daylight and the eye are the CIE's standards, D65 and the observer of 1931.

These are the most prominent peaks of the mean ε₂ between bands below 13 eV, after smoothing by 0.1 eV. The shares are those of the transitions within 0.25 eV of each, by the shells on which they start and end.

| Energy (eV) | ε₂ | Largest shares |
| --- | --- | --- |
| 4.72 | 3.55 | As p → Ba d 41% |
| 8.28 | 4.98 | Cl p → Ba d 46% |

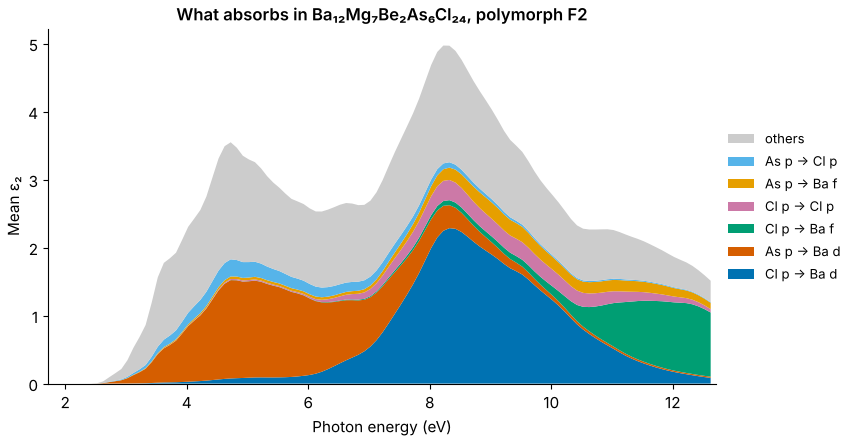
The mean ε₂, moved up by 0.37 eV to HSE06's gap, smoothed by 0.1 eV and split by the shells on which its transitions start and end. The shares are those at the coarser mesh's points, by the states' weights in the atoms' spheres.

#### Energy loss and films

A fast electron loses energy in proportion to −Im(1/ε), which peaks at a plasmon, where ε₁ passes through zero. A peak at which ε₁ stays far from zero comes from transitions between bands, and the main plasmon can lie above the range shown. Local fields, which are left out, move such peaks, and transitions above 30 eV count here only by their static part.

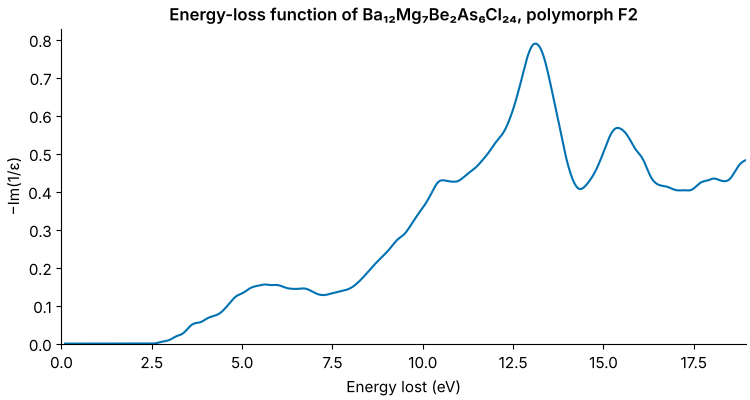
The loss function of the mean permittivity, as fast electrons would see it at small angles, moved up by 0.37 eV to HSE06's gap, smoothed by 0.1 eV.

| Peak (eV) | −Im(1/ε) | ε₁ there | ε₂ there |
| --- | --- | --- | --- |
| 13.12 | 0.79 | 0.37 | 1.14 |
| 15.40 | 0.57 | 0.70 | 1.40 |

A free-standing film of thickness d passes the share |(1 − r²) e^(iδ) / (1 − r² e^(2iδ))|² of the light, with r = (√ε − 1)/(√ε + 1) and δ = 2π √ε d/λ. The table gives it in %, for the mean permittivity.

| Wavelength (nm) | 50 nm | 200 nm | 1000 nm |
| --- | --- | --- | --- |
| 193 | 9.6 | 0.0 | 0.0 |
| 248 | 11.2 | 0.0 | 0.0 |
| 355 | 36.6 | 6.8 | 0.0 |
| 405 | 49.0 | 38.5 | 6.2 |
| 486 | 57.6 | 79.9 | 99.8 |
| 589 | 64.8 | 61.1 | 86.9 |
| 656 | 68.8 | 73.5 | 66.2 |
| 1064 | 84.2 | 78.7 | 84.8 |
| 1550 | 91.7 | 63.5 | 65.7 |
| 2500 | 96.6 | 71.1 | 66.3 |

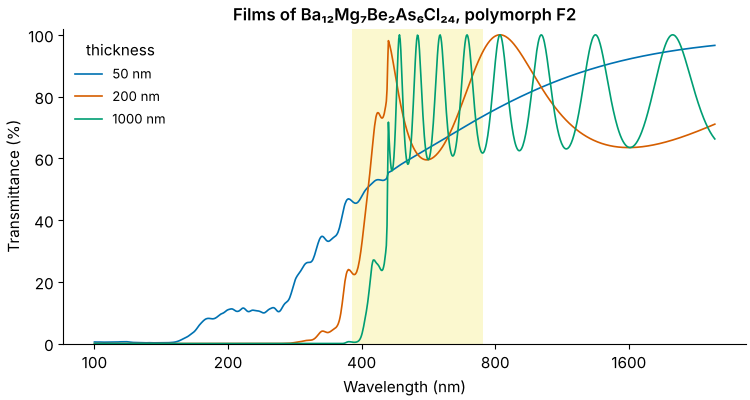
The transmittance of free-standing films of fine grains, with their interference fringes, moved up by 0.37 eV to HSE06's gap. Yellow marks the visible range.

#### Refractive index

Under the gap the principal indices are the roots of the tensor's eigenvalues, and the birefringence is the greatest less the least. The lattice's part, which lowers the index in the infrared, is left out.

| Wavelength (nm) | Least | Middle | Greatest | Mean | Birefringence |
| --- | --- | --- | --- | --- | --- |
| 486 | 2.048 | 2.253 | 2.266 | 2.189 | 0.218 |
| 589 | 2.008 | 2.148 | 2.164 | 2.107 | 0.157 |
| 656 | 1.993 | 2.118 | 2.134 | 2.082 | 0.141 |
| 1064 | 1.958 | 2.056 | 2.071 | 2.029 | 0.113 |
| 1550 | 1.948 | 2.039 | 2.054 | 2.014 | 0.106 |
| 2500 | 1.943 | 2.030 | 2.045 | 2.006 | 0.103 |
| 5000 | 1.940 | 2.026 | 2.041 | 2.003 | 0.101 |

The Abbe number is (n₅₈₉ − 1)/(n₄₈₆ − n₆₅₆) = 1.1067/0.10725 = 10. Infrared phonons and excitons, which are missing, would both lower it.

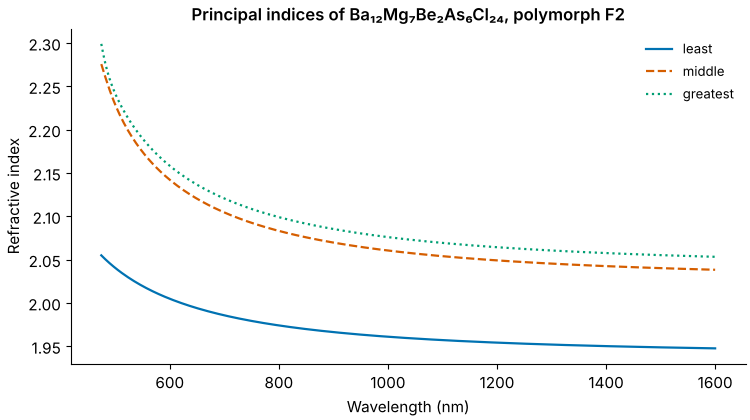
The three principal refractive indices where the crystal doesn't absorb by direct transitions, moved up by 0.37 eV to HSE06's gap. The lattice's part is left out.

Up to 2.03 eV the mean permittivity fits Sellmeier's form n² = 2.5665 + 1.4413 λ²/(λ² − 0.08022), with λ in µm, and misses by 2.1e-04 as a root mean square. From it come the group index, n − λ dn/dλ, and the dispersion of the group velocity, λ³/(2πc²) d²n/dλ². The lattice's part, which turns the dispersion negative in the infrared, is left out.

| Wavelength (nm) | Index | Group index | Dispersion (fs²/mm) |
| --- | --- | --- | --- |
| 656 | 2.083 | 2.278 | 866 |
| 1064 | 2.029 | 2.088 | 360 |
| 1550 | 2.014 | 2.040 | 219 |
| 2500 | 2.007 | 2.016 | 128 |

#### Excitons

The gap is indirect, so this is the exciton between the two band edges, and not the one that light makes directly. The band structure's run gave the edges' curvatures along x, y and z, as inverse masses in units of the free electron's: 1.911, 2.824, 0.000 for holes and 0.388, 0.950, 0.026 for electrons. Their means are 1.578 and 0.455, so the reduced mass is μ = 1/(1.578 + 0.455) = 0.492. With the electronic permittivity ε = 4.01, the hydrogen model binds an exciton by 13.606 eV × μ/ε² = 417 meV, at a radius of 0.529 Å × ε/μ = 4.3 Å. That radius is under 8 Å, the least at which the model is trusted here, so the number only says that the exciton is tightly bound.

#### As a solar absorber

A film of thickness d with a mirror behind it absorbs the share 1 − exp(−2αd) of each energy in the standard spectrum AM1.5G (ASTM G173, 1000 W/m²), which gives its short-circuit current J. Its dark current is taken as the emission of a perfect absorber with its gap of 2.6662 eV, without spin–orbit coupling, at 300 K: J₀ = 2πq (kT)³ (x² + 2x + 2) exp(−x)/(h³c²) = 4.81e-39 mA/cm², with q the electron's charge and x the gap over kT. So a weak edge lowers the current, and isn't allowed to raise the open-circuit voltage, V = kT ln(J/J₀ + 1)/q. The efficiency is the greatest power on the diode's curve, J × V × the fill factor, over the sunlight's. All the sunlight above the gap would give 4.3 mA/cm² and 9.4%, which is Shockley and Queisser's limit. Defects, reflection and transport are left out.

| Thickness (nm) | J (mA/cm²) | Share of the light above the gap (%) | V (V) | Fill factor | Efficiency (%) |
| --- | --- | --- | --- | --- | --- |
| 50 | 1.02 | 24 | 2.282 | 0.938 | 2.2 |
| 100 | 1.58 | 37 | 2.293 | 0.939 | 3.4 |
| 200 | 2.23 | 52 | 2.302 | 0.939 | 4.8 |
| 500 | 3.11 | 72 | 2.310 | 0.939 | 6.7 |
| 1000 | 3.61 | 83 | 2.314 | 0.939 | 7.9 |
| 2000 | 3.83 | 88 | 2.316 | 0.939 | 8.3 |
| 5000 | 3.86 | 89 | 2.316 | 0.939 | 8.4 |

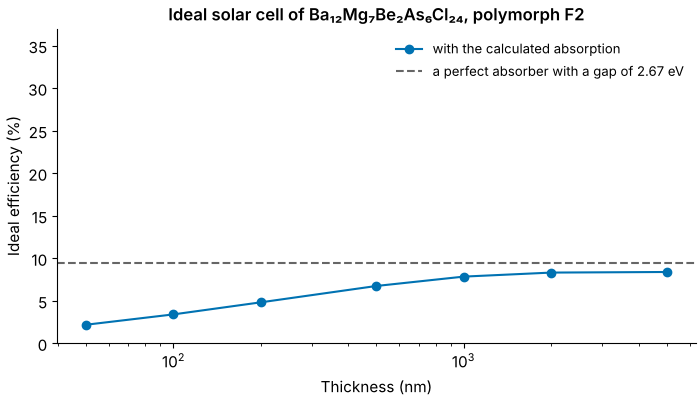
An ideal solar cell's efficiency against the film's thickness, with two passes of the light and a perfect absorber's dark current.

#### Error bars

Each value was found again from the coarser mesh's spectrum, and with the gap raised by its own error bar. Its error bar is the root of the sum of the two changes' squares. That covers the sampling of the Brillouin zone alone. The last column has each value with r²SCAN+rVV10's own gap, and so shows how much it hangs on the functional. Neither covers excitons, local fields or the lattice's motion.

|  | Finer mesh | Coarser mesh | Gap raised by its error bar | ± | With no shift |
| --- | --- | --- | --- | --- | --- |
| Mean electronic permittivity after the shift | 4.008 | 3.990 | 4.004 | 0.018 | 4.180 |
| Least principal permittivity | 3.761 | 3.764 | 3.758 | 0.004 | 3.901 |
| Greatest principal permittivity | 4.161 | 4.138 | 4.157 | 0.023 | 4.353 |
| Mean index at 589 nm | 2.1067 | 2.0998 | 2.1051 | 0.0071 | 2.1905 |
| Birefringence at 589 nm without local fields | 0.1565 | 0.1484 | 0.1558 | 0.0081 | 0.2031 |
| Abbe number | 10.3 | 10.8 | 10.5 | 0.5 | – |
| Energy at which absorption first reaches 1 per µm (eV) | 2.736 | 2.770 | 2.744 | 0.035 | 2.390 |
| Absorption 0.5 eV above the least direct gap (1/µm) | 5.11 | 5.47 | 5.14 | 0.36 | 4.51 |
| Absorption 1 eV above the least direct gap (1/µm) | 14.89 | 15.30 | 14.94 | 0.41 | 13.33 |
| Ideal solar efficiency of a 500 nm film (%) | 6.75 | 6.71 | 6.57 | 0.18 | 12.31 |
| Ideal solar efficiency of a 2 µm film (%) | 8.32 | 8.23 | 8.13 | 0.21 | 15.11 |
| Solar limit of a perfect absorber with the same gap (%) | 9.44 | 9.44 | 9.29 | 0.15 | 16.65 |
| Reflectance at 589 nm (%) | 12.69 | 12.59 | 12.66 | 0.10 | 13.92 |

The error bar of HSE06's gaps is the 0.0083 eV between its two meshes, and covers the mesh alone.

#### Limits

The shift rests on HSE06. Another hybrid can give another gap, which the error bars don't cover.

The exciton's radius is too small for the hydrogen model, so its binding is only a rough size.

Local fields differ between the axes, so they can change the birefringence by far more than its error bar here. A self-consistent response to a field includes them, and this spectrum doesn't.

Gaussians at a few k-points give the absorption just above the edge as separate bumps, and what they spill under the least direct gap is cut from ε₂ but kept in ε₁. So the onset and any thin film's efficiency are rough.



## Carrier masses of Ba12Mg7Be2As6Cl24 (F2)

The bands are VASP's, in r²SCAN, with a Hubbard U where the polymorph has one.

The values are those of state F2-1, which stands for the polymorph.

### The bands

The cell, in Å, is the one relaxed in r²SCAN+rVV10, with 51 atoms. Tensors below are in its Cartesian frame, directions in square brackets are the nearest short multiples of its vectors, within 8°, and k-points are fractions of its reciprocal vectors.

```
    7.1978    -0.0023     0.0006
    0.1900    11.7790    -0.0030
    1.6006     2.2458    17.1938
```

The density was found in r²SCAN without spin–orbit coupling, in VASP, with plane waves to 500 eV on a 4×3×2 mesh. rVV10, which serves the forces, is left out.

VASP printed these iterations, with the energy, its change and the residuals:

```
       N       E                     dE             d eps       ncg     rms          rms(c)
DAV:   1    -0.716226351850E+03   -0.71623E+03   -0.12780E+01  7760   0.100E+01    0.415E+00
DAV:   2    -0.716242347745E+03   -0.15996E-01   -0.84835E-01 11296   0.360E+00    0.286E+00
DAV:   3    -0.716205587109E+03    0.36761E-01   -0.23056E-01  9320   0.122E+00    0.513E-01
DAV:   4    -0.716207788291E+03   -0.22012E-02   -0.46612E-02  9768   0.674E-01    0.343E-01
DAV:   5    -0.716207433187E+03    0.35510E-03   -0.40217E-03 10296   0.224E-01    0.213E-01
DAV:   6    -0.716207099732E+03    0.33345E-03   -0.20741E-03  9808   0.118E-01    0.534E-02
DAV:   7    -0.716207117704E+03   -0.17972E-04   -0.32797E-04  6704   0.544E-02    0.360E-02
DAV:   8    -0.716207110695E+03    0.70087E-05   -0.58848E-05  5288   0.431E-02
   1 F= -.71620711E+03 E0= -.71620711E+03  d E =-.112113E-21
```

Transport needs the bands' slopes within a few kT of each edge, which a uniform mesh smooths over where a valley is narrow. So the levels were found on a 6×4×4 mesh, and its spacing was then halved, up to three times, wherever a band bends sharply near an edge. That gave 78 distinct k-points, 52 of them on the uniform mesh. 7 valence and 14 conduction bands come within 1.2 eV of the edges, and BoltzTraP2 fitted each by a Fourier series that reaches 127 Å in real space. The density, the levels and the fit took 10201 s on 16 CPUs (AMD EPYC).

These are the levels in eV that VASP returned at those k-points, beginning with the nearest to either edge. V1 is the highest valence level and C1 the lowest conduction level.

| k | V3 | V2 | V1 | C1 | C2 | C3 |
| --- | --- | --- | --- | --- | --- | --- |
| (0, 0, 0) | 2.9072 | 3.0234 | 3.3463 | 5.7177 | 5.9617 | 6.2191 |
| (0, 0, 0.25) | 2.9071 | 3.0233 | 3.3462 | 5.7196 | 5.9982 | 6.2339 |
| (0, 0, 0.5) | 2.9071 | 3.0233 | 3.3462 | 5.7215 | 6.0369 | 6.2577 |
| (0, 0, 0.125) | 2.9072 | 3.0233 | 3.3462 | 5.7183 | 5.9721 | 6.2229 |
| (0, 0, 0.375) | 2.9071 | 3.0233 | 3.3462 | 5.7209 | 6.0254 | 6.2492 |
| (0.333, 0.5, 0.5) | 2.5387 | 2.7278 | 2.9097 | 5.6751 | 6.1291 | 6.2390 |
| (0.333, 0.5, 0.25) | 2.5385 | 2.7281 | 2.9096 | 5.6754 | 6.1291 | 6.2396 |
| (0.333, 0.5, −0.25) | 2.5387 | 2.7278 | 2.9095 | 5.6760 | 6.1310 | 6.2382 |
| (0.333, 0.5, 0) | 2.5385 | 2.7282 | 2.9093 | 5.6762 | 6.1310 | 6.2387 |
| (0.333, 0.25, 0) | 2.6383 | 2.7994 | 2.9409 | 5.6805 | 6.1430 | 6.2170 |
| (0.333, 0.25, 0.25) | 2.6384 | 2.7994 | 2.9409 | 5.6807 | 6.1395 | 6.2158 |
| (0.333, 0.25, −0.25) | 2.6383 | 2.7994 | 2.9410 | 5.6814 | 6.1442 | 6.2154 |
| (0.5, 0.5, 0.5) | 2.5452 | 2.6205 | 2.8303 | 5.6815 | 5.9166 | 6.1616 |
| (0.333, 0.25, 0.5) | 2.6383 | 2.7994 | 2.9410 | 5.6816 | 6.1405 | 6.2141 |
| (0.5, 0.5, 0.25) | 2.5451 | 2.6205 | 2.8300 | 5.6830 | 5.9162 | 6.1617 |
| (0.5, 0.5, 0) | 2.5450 | 2.6205 | 2.8296 | 5.6846 | 5.9159 | 6.1617 |
| (0.083, 0, 0) | 2.8930 | 2.9950 | 3.3107 | 5.7069 | 6.0090 | 6.2299 |
| (0.083, 0, 0.125) | 2.8931 | 2.9950 | 3.3107 | 5.7069 | 6.0131 | 6.2362 |
| (0.083, 0, 0.25) | 2.8932 | 2.9951 | 3.3107 | 5.7077 | 6.0316 | 6.2505 |
| (0.083, 0, 0.375) | 2.8932 | 2.9951 | 3.3107 | 5.7090 | 6.0537 | 6.2660 |
| (0.083, 0, 0.5) | 2.8931 | 2.9951 | 3.3107 | 5.7098 | 6.0671 | 6.2720 |
| (0.083, 0, −0.375) | 2.8930 | 2.9950 | 3.3107 | 5.7098 | 6.0644 | 6.2663 |
| (0.083, 0, −0.25) | 2.8929 | 2.9950 | 3.3107 | 5.7090 | 6.0457 | 6.2472 |
| (0.083, 0, −0.125) | 2.8929 | 2.9949 | 3.3107 | 5.7078 | 6.0223 | 6.2332 |
| (0.167, 0, 0) | 2.8015 | 2.9641 | 3.2312 | 5.6998 | 6.0945 | 6.2651 |
| (0.167, 0, 0.25) | 2.8022 | 2.9641 | 3.2312 | 5.7004 | 6.0973 | 6.2703 |
| (0.167, 0, −0.25) | 2.8017 | 2.9641 | 3.2312 | 5.7005 | 6.1128 | 6.2705 |
| (0, 0.5, 0) | 2.7367 | 2.8529 | 3.0561 | 5.7007 | 6.1768 | 6.2854 |
| (0.167, 0.25, 0) | 2.7346 | 2.8993 | 3.0285 | 5.7010 | 6.1727 | 6.3033 |
| (0.167, 0, 0.5) | 2.8024 | 2.9642 | 3.2313 | 5.7012 | 6.1136 | 6.2727 |
| (0.167, 0.25, −0.25) | 2.7351 | 2.8994 | 3.0287 | 5.7018 | 6.1787 | 6.2960 |
| (0, 0.5, 0.25) | 2.7367 | 2.8527 | 3.0562 | 5.7021 | 6.1839 | 6.2920 |
| (0.167, 0.25, 0.25) | 2.7348 | 2.8993 | 3.0284 | 5.7022 | 6.1689 | 6.2987 |
| (0.167, 0.5, 0) | 2.6061 | 2.8379 | 3.0426 | 5.7028 | 6.2181 | 6.3110 |
| (0.167, 0.25, 0.5) | 2.7352 | 2.8994 | 3.0286 | 5.7030 | 6.1753 | 6.2911 |
| (0.167, 0.5, −0.25) | 2.6062 | 2.8377 | 3.0427 | 5.7031 | 6.2218 | 6.2958 |
| (0, 0.5, 0.5) | 2.7367 | 2.8526 | 3.0563 | 5.7035 | 6.1913 | 6.2971 |
| (0.167, 0.5, 0.25) | 2.6062 | 2.8377 | 3.0425 | 5.7038 | 6.2222 | 6.3084 |
| (0.167, 0.5, 0.5) | 2.6064 | 2.8375 | 3.0426 | 5.7041 | 6.2256 | 6.2944 |
| (0, 0.125, 0.5) | 2.8604 | 3.0042 | 3.3001 | 5.7245 | 6.0706 | 6.2618 |
| (0, 0.125, −0.375) | 2.8604 | 3.0042 | 3.3001 | 5.7240 | 6.0648 | 6.2549 |
| (0, 0.125, 0) | 2.8604 | 3.0042 | 3.3000 | 5.7209 | 6.0050 | 6.2245 |
| (0, 0.125, 0.125) | 2.8604 | 3.0041 | 3.3000 | 5.7214 | 6.0107 | 6.2277 |
| (0, 0.125, 0.25) | 2.8604 | 3.0041 | 3.3000 | 5.7227 | 6.0321 | 6.2385 |
| (0, 0.125, 0.375) | 2.8604 | 3.0041 | 3.3000 | 5.7240 | 6.0571 | 6.2538 |
| (0, 0.125, −0.25) | 2.8604 | 3.0042 | 3.3000 | 5.7228 | 6.0430 | 6.2406 |
| (0, 0.125, −0.125) | 2.8604 | 3.0042 | 3.3000 | 5.7215 | 6.0182 | 6.2290 |
| (0.167, −0.25, 0) | 2.7419 | 2.8175 | 3.2023 | 5.7135 | 6.1936 | 6.2683 |
| (0.167, −0.25, −0.25) | 2.7420 | 2.8176 | 3.2023 | 5.7138 | 6.2023 | 6.2718 |
| (0.167, −0.25, 0.25) | 2.7422 | 2.8177 | 3.2024 | 5.7142 | 6.2007 | 6.2750 |
| (0.167, −0.25, 0.5) | 2.7422 | 2.8178 | 3.2023 | 5.7144 | 6.2082 | 6.2777 |
| (0.083, 0.125, 0) | 2.8642 | 2.9890 | 3.2222 | 5.7161 | 6.0528 | 6.2294 |
| (0.083, 0.125, 0.125) | 2.8642 | 2.9890 | 3.2221 | 5.7162 | 6.0527 | 6.2339 |
| (0.083, 0.125, −0.125) | 2.8641 | 2.9889 | 3.2223 | 5.7168 | 6.0683 | 6.2352 |
| (0.083, 0.125, 0.25) | 2.8643 | 2.9890 | 3.2222 | 5.7171 | 6.0672 | 6.2477 |
| (0.083, 0.125, −0.25) | 2.8642 | 2.9889 | 3.2224 | 5.7178 | 6.0898 | 6.2522 |
| (0.083, 0.125, 0.375) | 2.8644 | 2.9890 | 3.2224 | 5.7183 | 6.0872 | 6.2661 |
| (0, 0.25, 0) | 2.7879 | 2.9496 | 3.1922 | 5.7185 | 6.1032 | 6.2264 |
| (0.083, 0.125, −0.375) | 2.8643 | 2.9889 | 3.2225 | 5.7187 | 6.1031 | 6.2715 |
| (0.083, 0.125, 0.5) | 2.8643 | 2.9890 | 3.2225 | 5.7189 | 6.1016 | 6.2750 |
| (0, 0.25, −0.25) | 2.7879 | 2.9499 | 3.1923 | 5.7199 | 6.1294 | 6.2488 |
| (0, 0.25, 0.25) | 2.7878 | 2.9495 | 3.1923 | 5.7200 | 6.1153 | 6.2393 |
| (0, 0.25, 0.5) | 2.7879 | 2.9498 | 3.1924 | 5.7215 | 6.1394 | 6.2664 |
| (0.5, 0.25, 0.25) | 2.5911 | 2.7317 | 2.9154 | 5.7594 | 5.9325 | 6.1978 |
| (0.5, 0.25, 0.5) | 2.5911 | 2.7318 | 2.9154 | 5.7597 | 5.9328 | 6.1969 |
| (0.5, 0.25, 0) | 2.5910 | 2.7317 | 2.9153 | 5.7611 | 5.9324 | 6.1981 |
| (0.5, 0.25, −0.25) | 2.5910 | 2.7317 | 2.9153 | 5.7615 | 5.9327 | 6.1973 |
| (0.333, 0, 0) | 2.6581 | 2.9292 | 3.0765 | 5.7724 | 6.0647 | 6.1826 |
| (0.333, 0, −0.25) | 2.6584 | 2.9293 | 3.0765 | 5.7727 | 6.0642 | 6.1829 |
| (0.333, 0, 0.25) | 2.6581 | 2.9293 | 3.0765 | 5.7735 | 6.0634 | 6.1805 |
| (0.333, 0, 0.5) | 2.6585 | 2.9293 | 3.0765 | 5.7738 | 6.0629 | 6.1808 |
| (0.333, −0.25, 0.5) | 2.6490 | 2.7594 | 3.0321 | 5.7759 | 6.0638 | 6.2771 |
| (0.333, −0.25, −0.25) | 2.6489 | 2.7593 | 3.0319 | 5.7763 | 6.0646 | 6.2756 |
| (0.333, −0.25, 0.25) | 2.6493 | 2.7592 | 3.0320 | 5.7770 | 6.0647 | 6.2805 |
| (0.333, −0.25, 0) | 2.6491 | 2.7592 | 3.0318 | 5.7774 | 6.0655 | 6.2793 |
| (0.5, 0, 0) | 2.5943 | 2.8970 | 3.0111 | 5.8416 | 5.9578 | 6.1797 |
| (0.5, 0, 0.25) | 2.5945 | 2.8971 | 3.0111 | 5.8423 | 5.9578 | 6.1782 |
| (0.5, 0, 0.5) | 2.5947 | 2.8972 | 3.0110 | 5.8431 | 5.9577 | 6.1769 |

BoltzTraP2 returned 3.3463 eV for the valence band's top and 5.6590 eV for the conduction band's bottom. Their difference is a gap of 2.313 eV, against 2.296 eV in the run that relaxed the cell, which had rVV10 and other settings. A semilocal gap is too narrow, and a hybrid functional widens it by mixing in exact exchange. In separate runs in our DFT code, the dielectric-dependent hybrid of r²SCAN made this state's gap 1.272 eV wider than r²SCAN did, so for transport the two sides were moved that much further apart. That matters only for carriers that heat excites across it, and leaves the masses as they are.

A series can swing between its points, so 40 further k-points beside the edges were calculated and kept out of the fit:

| k | V1 calculated | V1 fitted | C1 calculated | C1 fitted |
| --- | --- | --- | --- | --- |
| (0.005, −0.018, −0.011) | 3.3456 | 3.3456 | 5.7177 | 5.7177 |
| (−0.026, −0.013, 0.028) | 3.3403 | 3.3402 | 5.7167 | 5.7168 |
| (−0.016, 0.048, −0.071) | 3.3416 | 3.3418 | 5.7173 | 5.7175 |
| (−0.068, 0.088, 0.057) | 3.3256 | 3.3261 | 5.7092 | 5.7095 |
| (0.005, −0.018, 0.239) | 3.3455 | 3.3455 | 5.7194 | 5.7194 |
| (−0.026, −0.013, 0.278) | 3.3402 | 3.3401 | 5.7191 | 5.7191 |
| (−0.016, 0.048, 0.179) | 3.3415 | 3.3417 | 5.7185 | 5.7185 |
| (−0.068, 0.088, 0.307) | 3.3255 | 3.3260 | 5.7114 | 5.7118 |
| (0.005, −0.018, 0.489) | 3.3455 | 3.3455 | 5.7214 | 5.7215 |
| (−0.026, −0.013, −0.472) | 3.3402 | 3.3401 | 5.7202 | 5.7203 |
| (−0.016, 0.048, 0.429) | 3.3415 | 3.3417 | 5.7209 | 5.7209 |
| (−0.068, 0.088, −0.443) | 3.3256 | 3.3260 | 5.7117 | 5.7121 |
| (0.171, −0.018, −0.011) | 3.2336 | 3.2352 | 5.7019 | 5.7011 |
| (0.14, −0.013, 0.028) | 3.2636 | 3.2646 | 5.7001 | 5.6994 |
| (0.15, 0.048, −0.071) | 3.2199 | 3.2159 | 5.6980 | 5.6998 |
| (0.099, 0.088, 0.057) | 3.2408 | 3.2381 | 5.7091 | 5.7102 |
| (0.171, −0.018, 0.239) | 3.2336 | 3.2352 | 5.7025 | 5.7017 |
| (0.14, −0.013, 0.278) | 3.2637 | 3.2646 | 5.7009 | 5.7001 |
| (0.15, 0.048, 0.179) | 3.2199 | 3.2159 | 5.6982 | 5.6999 |
| (0.099, 0.088, 0.307) | 3.2409 | 3.2382 | 5.7105 | 5.7116 |
| (0.338, 0.232, −0.011) | 2.9485 | 2.9487 | 5.6865 | 5.6875 |
| (0.307, 0.237, 0.028) | 2.9620 | 2.9580 | 5.6784 | 5.6793 |
| (0.317, 0.298, −0.071) | 2.9272 | 2.9259 | 5.6691 | 5.6670 |
| (0.265, 0.338, 0.057) | 2.9479 | 2.9409 | 5.6714 | 5.6686 |
| (0.338, 0.482, −0.011) | 2.8999 | 2.9008 | 5.6717 | 5.6712 |
| (0.307, 0.487, 0.028) | 2.9300 | 2.9281 | 5.6773 | 5.6748 |
| (0.317, −0.452, −0.071) | 2.9432 | 2.9417 | 5.6922 | 5.6934 |
| (0.265, −0.412, 0.057) | 3.0165 | 3.0158 | 5.7108 | 5.7091 |
| (0.338, 0.482, 0.239) | 2.9001 | 2.9011 | 5.6709 | 5.6704 |
| (0.307, 0.487, 0.278) | 2.9302 | 2.9283 | 5.6767 | 5.6743 |
| (0.317, −0.452, 0.179) | 2.9434 | 2.9418 | 5.6917 | 5.6929 |
| (0.265, −0.412, 0.307) | 3.0166 | 3.0160 | 5.7104 | 5.7089 |
| (0.338, 0.482, 0.489) | 2.9002 | 2.9012 | 5.6706 | 5.6701 |
| (0.307, 0.487, −0.472) | 2.9302 | 2.9284 | 5.6768 | 5.6743 |
| (0.317, −0.452, 0.429) | 2.9435 | 2.9420 | 5.6910 | 5.6922 |
| (0.265, −0.412, −0.443) | 3.0165 | 3.0160 | 5.7102 | 5.7087 |
| (0.338, 0.482, −0.261) | 2.9000 | 2.9010 | 5.6715 | 5.6710 |
| (0.307, 0.487, −0.222) | 2.9300 | 2.9282 | 5.6773 | 5.6749 |
| (0.317, −0.452, −0.321) | 2.9434 | 2.9419 | 5.6915 | 5.6927 |
| (0.265, −0.412, −0.193) | 3.0164 | 3.0159 | 5.7106 | 5.7090 |

Over all the bands, weighted by how near each level is to its edge, the root mean square miss is 1.4 meV. The series overshoots the calculated edges by 16 meV at most.

### Valleys and band edges

A valley is a minimum of a band's distance from the gap. Minima with a barrier of under 15 meV between them count as one valley, which is placed at a point of symmetry if it holds one, and its depth is that of its lowest point. These lie within 0.3 eV of their edge. Copies are those that symmetry makes, less any that are joined in that way, and more copies or bands hold more carriers at the same energy.

| Carriers | k | Depth (eV) | Copies | Bands |
| --- | --- | --- | --- | --- |
| holes | (0, 0, 0) | 0.000 | 1 | 1 |
| electrons | (0.333, 0.389, 0.292) | 0.000 | 2 | 1 |
| electrons | (0.5, 0.5, 0) | 0.257 | 1 | 1 |

The highest valence band is 0.52 eV wide among the calculated points, and the lowest conduction band 0.17 eV.

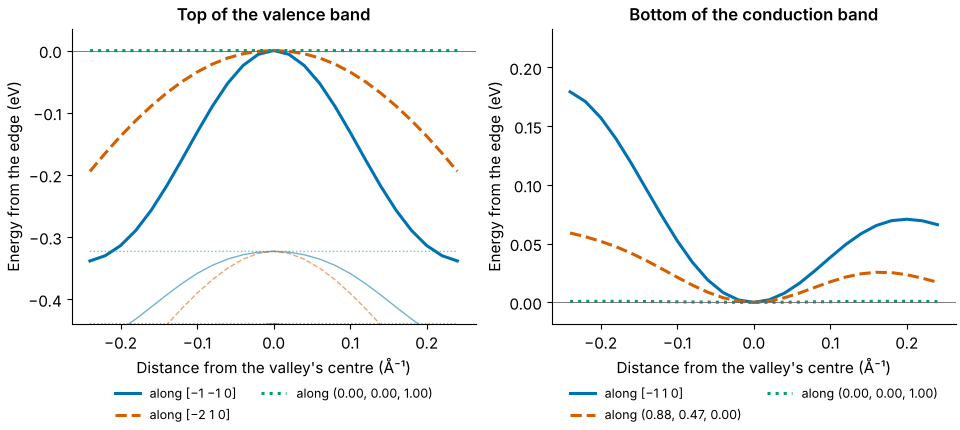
The interpolated bands of Ba12Mg7Be2As6Cl24 (F2) near each edge, in r²SCAN, along the three principal axes of that side's conductivity. Thick lines are the band at the edge, and thin ones any of the next three that come into view. The two panels have their own scales.

The band at the holes' edge, in eV from that edge, through k = (0, 0, 0):

| Distance (Å⁻¹) | Along [−1 −1 0] | Along [−2 1 0] | Along (0.00, 0.00, 1.00) |
| --- | --- | --- | --- |
| −0.24 | −0.3384 | −0.1943 | −0.0001 |
| −0.22 | −0.3299 | −0.1651 | −0.0001 |
| −0.20 | −0.3137 | −0.1377 | −0.0001 |
| −0.18 | −0.2892 | −0.1124 | −0.0001 |
| −0.16 | −0.2569 | −0.0893 | −0.0001 |
| −0.14 | −0.2183 | −0.0685 | −0.0001 |
| −0.12 | −0.1756 | −0.0502 | −0.0001 |
| −0.10 | −0.1316 | −0.0346 | −0.0001 |
| −0.08 | −0.0895 | −0.0218 | −0.0001 |
| −0.06 | −0.0526 | −0.0120 | −0.0001 |
| −0.04 | −0.0241 | −0.0052 | −0.0001 |
| −0.02 | −0.0061 | −0.0013 | 0.0000 |
| 0.00 | 0.0000 | 0.0000 | 0.0000 |
| 0.02 | −0.0061 | −0.0013 | 0.0000 |
| 0.04 | −0.0241 | −0.0052 | −0.0001 |
| 0.06 | −0.0526 | −0.0120 | −0.0001 |
| 0.08 | −0.0895 | −0.0218 | −0.0001 |
| 0.10 | −0.1316 | −0.0346 | −0.0001 |
| 0.12 | −0.1756 | −0.0502 | −0.0001 |
| 0.14 | −0.2183 | −0.0685 | −0.0001 |
| 0.16 | −0.2569 | −0.0893 | −0.0001 |
| 0.18 | −0.2892 | −0.1124 | −0.0001 |
| 0.20 | −0.3137 | −0.1377 | −0.0001 |
| 0.22 | −0.3299 | −0.1651 | −0.0001 |
| 0.24 | −0.3384 | −0.1943 | −0.0001 |

Its rise is its mean move away from the gap at ±0.04 Å⁻¹, and a parabola has m/mₑ = 3.81 eV Å² × k² over that rise. These masses are the fitted series' at this one point, and the next section's average over all the warm carriers.

| Along | Rise (meV) | Mass (mₑ) |
| --- | --- | --- |
| [−1 −1 0] | 24.10 | 0.25 |
| [−2 1 0] | 5.20 | 1.2 |
| (0.00, 0.00, 1.00) | 0.10 | flat |

The band at the electrons' edge, in eV from that edge, through k = (0.333, 0.389, 0.292):

| Distance (Å⁻¹) | Along [−1 1 0] | Along (0.88, 0.47, 0.00) | Along (0.00, 0.00, 1.00) |
| --- | --- | --- | --- |
| −0.24 | 0.1793 | 0.0590 | 0.0006 |
| −0.22 | 0.1710 | 0.0558 | 0.0007 |
| −0.20 | 0.1573 | 0.0519 | 0.0008 |
| −0.18 | 0.1393 | 0.0473 | 0.0008 |
| −0.16 | 0.1184 | 0.0417 | 0.0007 |
| −0.14 | 0.0959 | 0.0354 | 0.0006 |
| −0.12 | 0.0735 | 0.0284 | 0.0005 |
| −0.10 | 0.0524 | 0.0213 | 0.0003 |
| −0.08 | 0.0339 | 0.0145 | 0.0002 |
| −0.06 | 0.0189 | 0.0085 | 0.0001 |
| −0.04 | 0.0082 | 0.0038 | 0.0000 |
| −0.02 | 0.0019 | 0.0009 | −0.0001 |
| 0.00 | −0.0001 | −0.0001 | −0.0001 |
| 0.02 | 0.0020 | 0.0009 | −0.0001 |
| 0.04 | 0.0077 | 0.0038 | 0.0000 |
| 0.06 | 0.0163 | 0.0079 | 0.0001 |
| 0.08 | 0.0269 | 0.0127 | 0.0003 |
| 0.10 | 0.0382 | 0.0174 | 0.0004 |
| 0.12 | 0.0491 | 0.0214 | 0.0006 |
| 0.14 | 0.0583 | 0.0242 | 0.0007 |
| 0.16 | 0.0653 | 0.0255 | 0.0008 |
| 0.18 | 0.0695 | 0.0252 | 0.0008 |
| 0.20 | 0.0707 | 0.0234 | 0.0008 |
| 0.22 | 0.0694 | 0.0205 | 0.0007 |
| 0.24 | 0.0661 | 0.0170 | 0.0005 |

Its rises and masses are found in the same way.

| Along | Rise (meV) | Mass (mₑ) |
| --- | --- | --- |
| [−1 1 0] | 8.05 | 0.76 |
| (0.88, 0.47, 0.00) | 3.90 | 1.6 |
| (0.00, 0.00, 1.00) | 0.10 | flat |

### Effective masses

The mass that counts for conduction averages over every valley and band that the carriers occupy. With one time τ between collisions, σ = ne²τ/m, so the calculated σ/τ and n give the tensor 1/m without any knowledge of τ.

For holes at 300 K, BoltzTraP2 returned these densities and conductivities, with σ/τ in 10¹⁶ S/(m s):

| Fermi level into the band (eV) | Holes per cm³ | xx | xy | xz | yy | yz | zz |
| --- | --- | --- | --- | --- | --- | --- | --- |
| −0.210 | 1.04×10¹⁶ | 0.0487 | 0.0350 | 0.0000 | 0.0771 | 0.0000 | 0.0000 |
| −0.190 | 2.26×10¹⁶ | 0.1055 | 0.0758 | 0.0000 | 0.1670 | 0.0000 | 0.0000 |
| −0.170 | 4.89×10¹⁶ | 0.2286 | 0.1642 | 0.0000 | 0.3619 | −0.0001 | 0.0000 |
| −0.150 | 1.06×10¹⁷ | 0.4951 | 0.3556 | 0.0000 | 0.7838 | −0.0002 | 0.0000 |
| −0.130 | 2.29×10¹⁷ | 1.0711 | 0.7692 | −0.0001 | 1.6960 | −0.0004 | 0.0000 |
| −0.110 | 4.95×10¹⁷ | 2.3125 | 1.6605 | −0.0002 | 3.6619 | −0.0008 | 0.0000 |
| −0.090 | 1.06×10¹⁸ | 4.9693 | 3.5675 | −0.0005 | 7.8708 | −0.0017 | 0.0000 |
| −0.070 | 2.27×10¹⁸ | 10.5750 | 7.5882 | −0.0011 | 16.7578 | −0.0036 | 0.0000 |
| −0.050 | 4.75×10¹⁸ | 22.0637 | 15.8160 | −0.0022 | 34.9975 | −0.0076 | 0.0000 |
| −0.030 | 9.60×10¹⁸ | 44.3328 | 31.7146 | −0.0044 | 70.4516 | −0.0153 | 0.0001 |
| −0.010 | 1.83×10¹⁹ | 83.5735 | 59.5564 | −0.0082 | 133.2320 | −0.0291 | 0.0002 |
| +0.010 | 3.22×10¹⁹ | 143.8780 | 101.8520 | −0.0140 | 230.4390 | −0.0504 | 0.0002 |
| +0.030 | 5.15×10¹⁹ | 223.1590 | 156.3680 | −0.0213 | 359.4760 | −0.0788 | 0.0004 |
| +0.050 | 7.54×10¹⁹ | 313.8750 | 216.7630 | −0.0292 | 508.5340 | −0.1118 | 0.0005 |

Between those rows, the 1.0×10¹⁷ holes per cm³ of a net doping of 10¹⁷ have this σ/τ, in the same unit:

```
    0.4676     0.3358     0.0000
    0.3358     0.7404    -0.0002
    0.0000    -0.0002     0.0000
```

Dividing by ne²/mₑ = 0.2818, also in that unit, gives 1/m in 1/mₑ:

```
    1.659     1.192     0.000
    1.192     2.627    -0.001
    0.000    -0.001     0.000
```

Its principal masses are 0.29 along [1 1 0], 1.2 along [2 −1 0] and over 30 along (0.00, 0.00, 1.00). The conductivity mass of grains side by side is their harmonic mean, 0.700 mₑ. The Fermi level lies 0.151 eV from the edge, inside the gap, where one parabolic band of free electrons would hold 7.15×10¹⁶ per cm³. The density-of-states mass is therefore (1.00×10¹⁷/7.15×10¹⁶)^(2/3) = 1.25 mₑ.

With four different tenths of the k-points left out of the fit, though never the two at the edges, the conductivity mass is 0.6997, 0.6994, 0.6978 and 0.6994. Its largest change, 0.0020 mₑ, is taken as the error from the sampling.

For electrons at 300 K, BoltzTraP2 returned these densities and conductivities, with σ/τ in 10¹⁶ S/(m s):

| Fermi level into the band (eV) | Electrons per cm³ | xx | xy | xz | yy | yz | zz |
| --- | --- | --- | --- | --- | --- | --- | --- |
| −0.260 | 1.03×10¹⁶ | 0.0083 | −0.0056 | 0.0000 | 0.0158 | 0.0000 | 0.0000 |
| −0.240 | 2.23×10¹⁶ | 0.0180 | −0.0122 | 0.0000 | 0.0344 | 0.0000 | 0.0000 |
| −0.220 | 4.83×10¹⁶ | 0.0391 | −0.0265 | 0.0000 | 0.0745 | 0.0000 | 0.0001 |
| −0.200 | 1.05×10¹⁷ | 0.0847 | −0.0573 | 0.0000 | 0.1614 | −0.0001 | 0.0002 |
| −0.180 | 2.27×10¹⁷ | 0.1835 | −0.1242 | 0.0000 | 0.3497 | −0.0001 | 0.0004 |
| −0.160 | 4.92×10¹⁷ | 0.3975 | −0.2692 | 0.0001 | 0.7576 | −0.0003 | 0.0009 |
| −0.140 | 1.07×10¹⁸ | 0.8603 | −0.5827 | 0.0001 | 1.6399 | −0.0006 | 0.0020 |
| −0.120 | 2.31×10¹⁸ | 1.8590 | −1.2597 | 0.0003 | 3.5438 | −0.0014 | 0.0042 |
| −0.100 | 4.98×10¹⁸ | 4.0026 | −2.7145 | 0.0007 | 7.6316 | −0.0030 | 0.0092 |
| −0.080 | 1.07×10¹⁹ | 8.5519 | −5.8104 | 0.0015 | 16.3124 | −0.0063 | 0.0196 |
| −0.060 | 2.27×10¹⁹ | 17.9837 | −12.2643 | 0.0033 | 34.3298 | −0.0131 | 0.0413 |
| −0.040 | 4.74×10¹⁹ | 36.6451 | −25.1711 | 0.0073 | 70.0430 | −0.0261 | 0.0845 |
| −0.020 | 9.53×10¹⁹ | 70.5242 | −49.0394 | 0.0162 | 134.9700 | −0.0481 | 0.1639 |

Between those rows, the 1.0×10¹⁷ electrons per cm³ of a net doping of 10¹⁷ have this σ/τ, in the same unit:

```
    0.080812    -0.054719     0.000013
   -0.054719     0.154023    -0.000060
    0.000013    -0.000060     0.000185
```

Dividing by ne²/mₑ = 0.2818, also in that unit, gives 1/m in 1/mₑ:

```
    0.28678    -0.19418     0.00005
   -0.19418     0.54658    -0.00021
    0.00005    -0.00021     0.00066
```

Its principal masses are 1.5 along [−1 1 0], 5.5 along (0.88, 0.47, 0.00) and over 30 along (0.00, 0.00, 1.00). The conductivity mass of grains side by side is their harmonic mean, 3.60 mₑ. The Fermi level lies 0.201 eV from the edge, inside the gap, where one parabolic band of free electrons would hold 1.05×10¹⁶ per cm³. The density-of-states mass is therefore (1.00×10¹⁷/1.05×10¹⁶)^(2/3) = 4.51 mₑ.

With four different tenths of the k-points left out of the fit, though never the two at the edges, the conductivity mass is 3.588, 3.621, 3.606 and 3.639. Its largest change, 0.041 mₑ, is taken as the error from the sampling. BoltzTraP2's four fits and sums, for both carriers, took 15 s on 4 CPUs (AMD EPYC).

Hotter carriers reach further from the edge, where a band is no longer a parabola and other valleys begin:

| Carriers | T (K) | Lightest | Middle | Heaviest | Conductivity mass | Density-of-states mass |
| --- | --- | --- | --- | --- | --- | --- |
| holes | 300 | 0.292 | 1.17 | over 30 | 0.700 | 1.25 |
| holes | 600 | 0.363 | 1.28 | over 30 | 0.848 | 1.05 |
| holes | 900 | 0.480 | 1.46 | over 30 | 1.08 | 1.00 |
| electrons | 300 | 1.54 | 5.46 | over 30 | 3.60 | 4.51 |
| electrons | 600 | 2.47 | 8.87 | over 30 | 5.79 | 3.67 |
| electrons | 900 | 3.31 | 10.3 | over 30 | 7.50 | 3.01 |

### The undoped crystal

A band holds carriers as N = 2(m kT/2πħ²)^(3/2) levels at its edge would, with m the density-of-states mass above. Heat then excites nᵢ = √(N_c N_v) exp(−E_g/2kT) of each kind. The gap is 2.313 + 1.272 = 3.585 eV, with the correction from the dielectric-dependent hybrid of r²SCAN, and is kept at its value for atoms at rest. Hybrids differ in how much exact exchange they mix in, and so in the gap. In the calculation of this polymorph's optics, HSE06 widens it by 2.666 − 2.293 = 0.373 eV. That would multiply nᵢ at 300 K by exp((1.272 − 0.373) eV/2kT), which is about 3.6×10⁷, and shows how uncertain nᵢ is.

| T (K) | N_c (per cm³) | N_v (per cm³) | E_g/2kT | nᵢ (per cm³) | Fermi level above the valence top (eV) |
| --- | --- | --- | --- | --- | --- |
| 300 | 2.40×10²⁰ | 3.51×10¹⁹ | 69.33 | 7.12×10⁻¹¹ | 1.767 |
| 600 | 4.99×10²⁰ | 7.65×10¹⁹ | 34.67 | 1.72×10⁵ | 1.744 |
| 900 | 6.80×10²⁰ | 1.31×10²⁰ | 23.11 | 2.74×10¹⁰ | 1.729 |

### The Hall effect

With one kind of carrier alone, a Hall measurement gives n/r in place of the carriers' density n. With one time between collisions, the factor r is 1 for a single parabolic band, and departs from it where bands are warped or where light and heavy carriers conduct together. The sums were taken on a mesh of 75×45×33. For each carrier, S is the sum of v²(−∂f/∂E) along an axis, in 1/mₑ, and A is that of the slopes times the band's curvature in the plane of two axes, in 1/mₑ². For a field along axis 3, r₃ = A₁₂/(S₁S₂), and likewise for the others. None is given where the carriers would have to move along an axis with a mass over 3, since they would hop. A time that changes with energy would raise r. The fit and these sums took 4 s on 16 CPUs (AMD EPYC).

For holes, axes 1, 2 and 3 lie along [−1 −1 0], [−2 1 0] and (0.00, 0.00, 1.00).

| T (K) | Per cm³ | S₁ | S₂ | S₃ | A₂₃ | A₁₃ | A₁₂ | r₃ |
| --- | --- | --- | --- | --- | --- | --- | --- | --- |
| 300 | 10¹⁷ | 3.429 | 0.8553 | 3.468×10⁻⁶ | 3.177×10⁻⁶ | 7.512×10⁻⁶ | 2.882 | 0.98 |
| 300 | 10¹⁹ | 3.386 | 0.8521 | 3.069×10⁻⁶ | 2.699×10⁻⁶ | 5.225×10⁻⁶ | 2.830 | 0.98 |
| 300 | 10²⁰ | 2.914 | 0.8025 | 2.315×10⁻⁶ | 1.284×10⁻⁶ | −1.684×10⁻⁶ | 2.239 | 0.96 |
| 600 | 10¹⁷ | 2.757 | 0.7812 | 2.666×10⁻⁶ | 1.485×10⁻⁶ | 5.483×10⁻⁷ | 2.112 | 0.98 |
| 600 | 10¹⁹ | 2.717 | 0.7767 | 2.623×10⁻⁶ | 1.390×10⁻⁶ | 1.634×10⁻⁷ | 2.066 | 0.98 |
| 600 | 10²⁰ | 2.333 | 0.7323 | 2.544×10⁻⁶ | 8.304×10⁻⁷ | −1.596×10⁻⁶ | 1.638 | 0.96 |
| 900 | 10¹⁷ | 2.083 | 0.6864 | 3.006×10⁻⁶ | 7.293×10⁻⁷ | −9.330×10⁻⁷ | 1.446 | 1.01 |
| 900 | 10¹⁹ | 2.050 | 0.6821 | 3.013×10⁻⁶ | 6.878×10⁻⁷ | −1.039×10⁻⁶ | 1.413 | 1.01 |
| 900 | 10²⁰ | 1.767 | 0.6433 | 3.152×10⁻⁶ | 3.801×10⁻⁷ | −1.625×10⁻⁶ | 1.130 | 1.00 |

### Limits

A mass's error bar is its largest change when a tenth of the k-points is left out of the fit. That covers the sampling alone, and not the functional or the model. Along (0.00, 0.00, 1.00) the holes' mass is over 3, so their motion that way would be by hopping, and band transport's values along it aren't to be believed. Spin–orbit coupling is left out of F2-1, though heavy elements make up much of a band edge in the run that relaxed the cell, so that side's mass is uncertain. No Boltzmann mobility is given for holes. It would need the static permittivity and the elastic constants of this cell from DFT. No Boltzmann mobility is given for electrons. The electrons' conductivity mass is over 3 electron masses, so they would go only about an atomic spacing between collisions, and band transport doesn't describe them. Whether the crystal can be doped is a question for its defects.

## Thermoelectric transport in Ba12Mg7Be2As6Cl24 (F2)

The bands are VASP's, in r²SCAN, with a Hubbard U where the polymorph has one.

The values are those of state F2-1, which stands for the polymorph. The bands, and any rates of scattering, are those of the calculation of the carriers.

### From the bands alone

The Seebeck coefficient S is the mean entropy that a carrier takes with it, over its charge. It depends on how the time between collisions changes with energy, and not on its size, so with few carriers, all of one kind, the bands nearly settle it. Rigid bands are filled to each doping. Two simple models show how much it hangs on the scattering: one time for all carriers, and a rate in proportion to the density of states, as sound waves give. σ/τ is the conductivity for each second of that one time. A mean S is tr(σS)/tr σ, in which each direction counts by its conductivity, so off-diagonal terms can put it outside the three entries shown. The second model's rate can turn the sign of S, which is that model's doing and no prediction. Where heat excites about as many carriers as the doping gives, electrons and holes cancel in S, which then hangs on the gap and on the ratio of their times.

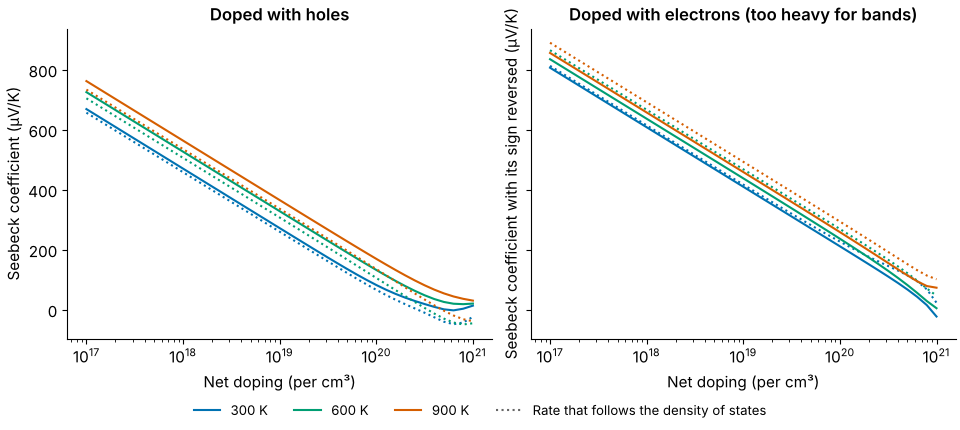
The Seebeck coefficient of Ba12Mg7Be2As6Cl24 (F2) from its bands alone, for grains side by side. Solid lines give every carrier the same time between collisions, and dotted ones a rate of scattering in proportion to the density of states. Where the carriers are too heavy for bands, the values are only formal.

With holes, BoltzTraP2's sums give the following, with S in μV/K:

| T (K) | Net doping per cm³ | Fermi level into the band (eV) | S xx | S yy | S zz | Mean S | Mean S in the second model | σ/τ (S/(m s)) |
| --- | --- | --- | --- | --- | --- | --- | --- | --- |
| 300 | 10¹⁷ | −0.151 | +670 | +674 | +622 | +669 | +657 | 4.03×10¹⁵ |
| 300 | 3×10¹⁷ | −0.123 | +575 | +579 | +527 | +574 | +562 | 1.21×10¹⁶ |
| 300 | 10¹⁸ | −0.092 | +471 | +475 | +424 | +470 | +458 | 4.02×10¹⁶ |
| 300 | 3×10¹⁸ | −0.062 | +377 | +381 | +332 | +376 | +364 | 1.20×10¹⁷ |
| 300 | 10¹⁹ | −0.029 | +273 | +277 | +235 | +272 | +260 | 3.98×10¹⁷ |
| 300 | 3×10¹⁹ | +0.007 | +180 | +183 | +164 | +178 | +166 | 1.17×10¹⁸ |
| 300 | 10²⁰ | +0.068 | +86 | +86 | +106 | +82 | +66 | 3.49×10¹⁸ |
| 300 | 3×10²⁰ | +0.178 | +32 | +24 | +77 | +21 | −7 | 7.11×10¹⁸ |
| 300 | 10²¹ | +0.354 | −8 | +23 | +69 | +13 | −24 | 7.91×10¹⁸ |
| 600 | 10¹⁷ | −0.343 | +733 | +732 | +765 | +725 | +705 | 3.32×10¹⁵ |
| 600 | 3×10¹⁷ | −0.286 | +638 | +637 | +670 | +631 | +610 | 9.97×10¹⁵ |
| 600 | 10¹⁸ | −0.224 | +534 | +533 | +567 | +527 | +506 | 3.32×10¹⁶ |
| 600 | 3×10¹⁸ | −0.167 | +440 | +439 | +473 | +432 | +411 | 9.94×10¹⁶ |
| 600 | 10¹⁹ | −0.102 | +336 | +335 | +373 | +328 | +307 | 3.28×10¹⁷ |
| 600 | 3×10¹⁹ | −0.039 | +242 | +241 | +288 | +234 | +212 | 9.58×10¹⁷ |
| 600 | 10²⁰ | +0.046 | +143 | +139 | +211 | +132 | +106 | 2.88×10¹⁸ |
| 600 | 3×10²⁰ | +0.161 | +65 | +59 | +177 | +51 | +10 | 6.12×10¹⁸ |
| 600 | 10²¹ | +0.341 | +3 | +29 | +111 | +20 | −45 | 8.25×10¹⁸ |
| 900 | 10¹⁷ | −0.557 | +772 | +771 | +876 | +762 | +734 | 2.60×10¹⁵ |
| 900 | 3×10¹⁷ | −0.471 | +678 | +676 | +781 | +667 | +639 | 7.80×10¹⁵ |
| 900 | 10¹⁸ | −0.378 | +574 | +573 | +678 | +564 | +535 | 2.60×10¹⁶ |
| 900 | 3×10¹⁸ | −0.292 | +479 | +478 | +584 | +469 | +440 | 7.77×10¹⁶ |
| 900 | 10¹⁹ | −0.197 | +376 | +374 | +482 | +365 | +336 | 2.57×10¹⁷ |
| 900 | 3×10¹⁹ | −0.107 | +282 | +280 | +392 | +271 | +241 | 7.49×10¹⁷ |
| 900 | 10²⁰ | +0.003 | +180 | +179 | +302 | +170 | +135 | 2.26×10¹⁸ |
| 900 | 3×10²⁰ | +0.131 | +94 | +94 | +230 | +85 | +39 | 5.09×10¹⁸ |
| 900 | 10²¹ | +0.324 | +21 | +37 | +137 | +30 | −39 | 8.05×10¹⁸ |

With four different tenths of the k-points left out of the fit, the mean S at 300 K and 10¹⁹ holes per cm³ is +271.9, +272.0, +271.8 and +271.9.

With electrons, which are too heavy for band transport, so that these are formal values, BoltzTraP2's sums give the following, with S in μV/K:

| T (K) | Net doping per cm³ | Fermi level into the band (eV) | S xx | S yy | S zz | Mean S | Mean S in the second model | σ/τ (S/(m s)) |
| --- | --- | --- | --- | --- | --- | --- | --- | --- |
| 300 | 10¹⁷ | −0.201 | −805 | −803 | −804 | −807 | −813 | 7.83×10¹⁴ |
| 300 | 3×10¹⁷ | −0.173 | −711 | −708 | −710 | −712 | −718 | 2.35×10¹⁵ |
| 300 | 10¹⁸ | −0.142 | −607 | −604 | −606 | −608 | −615 | 7.83×10¹⁵ |
| 300 | 3×10¹⁸ | −0.113 | −512 | −509 | −511 | −514 | −520 | 2.34×10¹⁶ |
| 300 | 10¹⁹ | −0.082 | −409 | −406 | −407 | −410 | −417 | 7.76×10¹⁶ |
| 300 | 3×10¹⁹ | −0.053 | −314 | −311 | −312 | −315 | −324 | 2.29×10¹⁷ |
| 300 | 10²⁰ | −0.019 | −212 | −206 | −205 | −211 | −227 | 7.16×10¹⁷ |
| 300 | 3×10²⁰ | +0.018 | −120 | −109 | −97 | −115 | −149 | 1.81×10¹⁸ |
| 300 | 10²¹ | +0.097 | +12 | +31 | +83 | +23 | −23 | 3.02×10¹⁸ |
| 600 | 10¹⁷ | −0.440 | −850 | −828 | −896 | −835 | −865 | 4.87×10¹⁴ |
| 600 | 3×10¹⁷ | −0.383 | −755 | −733 | −801 | −740 | −770 | 1.46×10¹⁵ |
| 600 | 10¹⁸ | −0.321 | −652 | −629 | −698 | −637 | −667 | 4.86×10¹⁵ |
| 600 | 3×10¹⁸ | −0.264 | −557 | −534 | −603 | −542 | −572 | 1.46×10¹⁶ |
| 600 | 10¹⁹ | −0.202 | −453 | −430 | −500 | −438 | −468 | 4.84×10¹⁶ |
| 600 | 3×10¹⁹ | −0.144 | −358 | −335 | −406 | −343 | −373 | 1.43×10¹⁷ |
| 600 | 10²⁰ | −0.078 | −254 | −228 | −307 | −237 | −269 | 4.58×10¹⁷ |
| 600 | 3×10²⁰ | −0.010 | −158 | −125 | −233 | −135 | −171 | 1.21×10¹⁸ |
| 600 | 10²¹ | +0.119 | −86 | +32 | −315 | −5 | −47 | 2.15×10¹⁸ |
| 900 | 10¹⁷ | −0.684 | −899 | −839 | −1055 | −856 | −890 | 3.76×10¹⁴ |
| 900 | 3×10¹⁷ | −0.599 | −804 | −745 | −961 | −761 | −795 | 1.13×10¹⁵ |
| 900 | 10¹⁸ | −0.506 | −700 | −641 | −857 | −658 | −692 | 3.76×10¹⁵ |
| 900 | 3×10¹⁸ | −0.420 | −605 | −546 | −763 | −563 | −597 | 1.13×10¹⁶ |
| 900 | 10¹⁹ | −0.327 | −502 | −442 | −659 | −459 | −493 | 3.74×10¹⁶ |
| 900 | 3×10¹⁹ | −0.240 | −408 | −347 | −566 | −364 | −398 | 1.11×10¹⁷ |
| 900 | 10²⁰ | −0.142 | −305 | −240 | −468 | −259 | −294 | 3.58×10¹⁷ |
| 900 | 3×10²⁰ | −0.042 | −216 | −137 | −388 | −160 | −197 | 9.70×10¹⁷ |
| 900 | 10²¹ | +0.130 | −151 | −6 | −287 | −73 | −101 | 2.19×10¹⁸ |

With four different tenths of the k-points left out of the fit, the mean S at 300 K and 10¹⁹ electrons per cm³ is −409.6, −410.0, −410.3 and −410.6.

### Limits

The error bar on a Seebeck coefficient from the bands alone is its largest change when a tenth of the k-points is left out of the fit. That covers the sampling alone, and not the functional or the model. Along (0.00, 0.00, 1.00) the holes' mass is over 3, so their motion that way would be by hopping, and band transport's values along it aren't to be believed. Spin–orbit coupling is left out of F2-1, though heavy elements make up much of a band edge in the run that relaxed the cell, so that side's mass is uncertain. No power factor is given for holes. It would need the static permittivity and the elastic constants of this cell from DFT. No power factor is given for electrons. The electrons' conductivity mass is over 3 electron masses, so they would go only about an atomic spacing between collisions, and band transport doesn't describe them. The electrons are so heavy that they may hop, and the Seebeck coefficient of a band then doesn't apply. The bands are taken as rigid, and as they are at 0 K. Whether the crystal can be doped so far, or survives these temperatures, isn't decided here.
